# Simulated properties of Mn2NiHgO6, polymorph S1

The nominal charges in Mn2NiHgO6 are Mn +4, Ni +2, Hg +2 and O -2. A structure search gave the polymorphs and their orderings their names. “The learned potential” is the interatomic potential of that search. Our DFT code, like VASP, is a plane-wave DFT code. r²SCAN+EpsX is a hybrid whose share of exact exchange is set by the crystal's calculated ε∞. These logs supplement a report on the compound, whose other calculations supply the inputs that aren't derived here.

S1, an ordered state, as relaxed in r²SCAN+rVV10 with no U, in fractional coordinates:
R-3; a 5.010, b 5.010, c 29.005, α 90.0, β 90.0, γ 120.0
Mn 6c 0.333 0.667 0.240
Mn 6c 0.667 0.333 0.247
Ni 6c 0.000 0.000 0.176
Hg 6c 0.000 0.000 0.314
O 18f 0.653 0.637 0.207
O 18f 0.598 0.990 0.280
Mn has 6 O at 1.86–1.93 Å; Ni has 6 O at 2.00–2.13 Å; Hg has 6 O at 2.22–2.57 Å.
By those neighbours, the Mn polyhedra share edges with one another and form sheets; the Ni polyhedra share edges with one another and form sheets; the Hg polyhedra share edges with one another and form sheets. All the bonds between cations and anions together form a three-dimensional network.

A calculation below may use another cell or other axes, or relax the structure again.

## Magnetism of Mn2NiHgO6, polymorph S1

These runs look for the magnetic ground state. They fix a Hubbard U, try several fillings of the open shells, and go on to compare spin orders where there are any to compare.

Starting structure, polymorph S1, as r²SCAN+rVV10 relaxed it
atoms  volume (Å³ an atom)
20     10.506

Our DFT code, linear response in r²SCAN+U, polymorph S1, in a first state, with U in = Mn 4.0 eV, Ni 4.0 eV, cell repeated 2×2×1
Crystal: 80 atoms, lattice volume = 840.504 Å³
Mn (atom 12 and its equivalents): n₀ = 4.9061, χ₀ = -0.2974 eV⁻¹, χ = -0.1084 eV⁻¹, U = 5.857 eV
Mn (atom 13 and its equivalents): n₀ = 4.9390, χ₀ = -0.2986 eV⁻¹, χ = -0.1097 eV⁻¹, U = 5.762 eV
Ni (atom 16 and its equivalents): n₀ = 8.1958, χ₀ = -0.0726 eV⁻¹, χ = -0.0515 eV⁻¹, U = 5.628 eV

Our DFT code, linear response in r²SCAN+U, polymorph S1, in the lowest state of the search below, with U in = Mn 5.81 eV, Ni 5.63 eV, cell repeated 2×2×1
Crystal: 80 atoms, lattice volume = 840.504 Å³
Mn (atom 12 and its equivalents): n₀ = 4.8840, χ₀ = -0.2595 eV⁻¹, χ = -0.1016 eV⁻¹, U = 5.983 eV
Mn (atom 13 and its equivalents): n₀ = 4.9129, χ₀ = -0.2651 eV⁻¹, χ = -0.1035 eV⁻¹, U = 5.886 eV
Mn (atom 14 and its equivalents): n₀ = 4.9129, χ₀ = -0.2651 eV⁻¹, χ = -0.1035 eV⁻¹, U = 5.886 eV
Mn (atom 15 and its equivalents): n₀ = 4.8840, χ₀ = -0.2595 eV⁻¹, χ = -0.1016 eV⁻¹, U = 5.983 eV
Ni (atom 16 and its equivalents): n₀ = 8.1709, χ₀ = -0.0581 eV⁻¹, χ = -0.0440 eV⁻¹, U = 5.523 eV
Ni (atom 17 and its equivalents): n₀ = 8.1709, χ₀ = -0.0581 eV⁻¹, χ = -0.0440 eV⁻¹, U = 5.523 eV

U by element, polymorph S1. The U used comes from the state before the last search, as the mean over that element's sites, and the last column is how far it moves when recalculated in that search's lowest state
element  U used (eV)  from             change (eV)
Mn       5.81         linear response  0.12
Ni       5.63         linear response  -0.11

Occupation-matrix control in r²SCAN+U, polymorph S1, Mn with 3 electrons: 12 of 12 starts converged, and the lowest 11 end within 1 meV an ion of each other
above lowest (eV an ion)  gap (eV)  moments (μB)
0.0000                    1.44      O |m| 0.11 to 0.17 Mn |m| 2.96 to 3.10 Ni +1.71,+1.71

Occupation-matrix control in r²SCAN+U, polymorph S1, Ni with 8 electrons: 12 of 12 starts converged (the shell has 10 high-spin fillings), and the lowest 10 are listed
start                               above lowest (eV an ion)  gap (eV)  moments (μB)
↑ z2 xz yz x2-y2 xy, ↓ xz yz xy     0.0000                    1.44      O |m| 0.11 to 0.17 Mn |m| 2.97 to 3.10 Ni +1.71,+1.71
↑ z2 xz yz x2-y2 xy, ↓ z2 xz xy     0.8870                    1.28      O |m| 0.12 to 0.17 Mn |m| 2.96 to 3.09 Ni +1.74,+1.74
↑ z2 xz yz x2-y2 xy, ↓ xz x2-y2 xy  0.8870                    1.27      O |m| 0.12 to 0.17 Mn |m| 2.96 to 3.09 Ni +1.74,+1.74
↑ z2 xz yz x2-y2 xy, ↓ xz yz x2-y2  0.8870                    1.27      O |m| 0.12 to 0.17 Mn |m| 2.96 to 3.09 Ni +1.74,+1.74
↑ z2 xz yz x2-y2 xy, ↓ z2 yz xy     0.8871                    1.28      O |m| 0.12 to 0.17 Mn |m| 2.96 to 3.09 Ni +1.74,+1.74
↑ z2 xz yz x2-y2 xy, ↓ yz x2-y2 xy  0.8871                    1.28      O |m| 0.12 to 0.17 Mn |m| 2.96 to 3.09 Ni +1.74,+1.74
↑ z2 xz yz xy, ↓ z2 xz yz xy        0.9824                    1.18      O |m| 0.14 to 0.19 Mn |m| 2.96 to 3.07 Ni -0.01,-0.01
↑ xz yz x2-y2 xy, ↓ xz yz x2-y2 xy  0.9824                    1.19      O |m| 0.14 to 0.18 Mn |m| 2.96 to 3.07 Ni -0.01,-0.01
↑ z2 xz yz x2-y2 xy, ↓ z2 xz x2-y2  2.4161                    1.25      O |m| 0.13 to 0.17 Mn |m| 2.96 to 3.08 Ni +1.77,+1.77
↑ z2 xz yz x2-y2 xy, ↓ z2 yz x2-y2  2.4161                    1.24      O |m| 0.13 to 0.17 Mn |m| 2.96 to 3.08 Ni +1.77,+1.77

U-ramping in r²SCAN+U, polymorph S1
share of U  E (eV)        gap (eV)
0           -61783.9419   1.325
0.1         -61782.18266  1.503
0.2         -61780.46269  1.587
0.4         -61777.13635  1.62
0.6         -61773.96053  1.604
0.8         -61770.94113  1.546
1           -61768.08965  1.437

The routes to the ground state at that U, polymorph S1. Each is named for its start, which the run is free to leave. The fillings tried have the nominal charge's count of electrons, or one within an electron of it. Where none of them beat the state that the search began with, an element's lowest filling is that state's
route                          E (eV)        gap (eV)  moments (μB)
lowest of all                  -61768.08965  1.437     O |m| 0.11 to 0.17 Mn +3.10,+2.97,+2.97,+3.10 Ni +1.71,+1.71
each element's lowest filling  -61768.08965  1.437     O |m| 0.11 to 0.17 Mn +3.10,+2.97,+2.97,+3.10 Ni +1.71,+1.71
Our code's search              -61768.08965  1.437     O |m| 0.11 to 0.17 Mn +3.10,+2.97,+2.97,+3.10 Ni +1.71,+1.71
U-ramping                      -61768.08965  1.437     O |m| 0.11 to 0.17 Mn +3.10,+2.96,+2.96,+3.10 Ni +1.71,+1.71

Unlike fillings after relaxation of the cell and atoms in r²SCAN+U+D4, polymorph S1. The spin orders are calculated on filling 1
state      atoms  volume (Å³ an atom)  space group  E (eV)        gap (eV)  moments (μB)
filling 1  20     10.966               R-3          -61770.49093  1.019     O |m| 0.18 to 0.25 Mn +3.36,+3.17,+3.17,+3.36 Ni +1.72,+1.72
filling 2  20     10.929               P-1          -61768.49895  0.762     O |m| 0.20 to 0.26 Mn +3.33,+3.16,+3.16,+3.33 Ni -0.03,-0.03

The same in HSE06+D4, polymorph S1
state      E (eV)        gap (eV)  moments (μB)
filling 1  -61707.11155  2.383     Mn +2.88,+2.73,+2.74,+2.88 Ni +1.70,+1.70
filling 2  -61705.78091  2.098     O |m| 0.02 to 0.11 Mn +2.85,+2.72,+2.72,+2.84 Ni -0.01,-0.00

The primitive cell to which the supercells and wavevectors below refer, and its spins, polymorph S1
a =  -2.5662   4.4451   0.0008  (Å; length 5.133)
b =   2.5664   4.4453   0.0006  (Å; length 5.133)
c =  -2.5661  -1.4834  -9.6130  (Å; length 10.060)
element  fractional position   moment (μB)
Mn       0.4258 0.1487 0.7219  +3.36
Mn       0.0844 0.8315 0.7461  +3.17
Mn       0.9148 0.1704 0.2544  +3.17
Mn       0.5734 0.8532 0.2786  +3.36
Ni       0.8225 0.3552 0.5316  +1.72
Ni       0.1767 0.6468 0.4689  +1.72

Collinear spin orders in r²SCAN+U, polymorph S1: the lowest 14 of 45, each against parallel spins in its own supercell (rows of the matrix on the primitive cell)
supercell    spins         above parallel (meV a primitive cell)  gap (eV)
100/010/002  uuuuuudddddd  39.700                                 1.13
100/010/002  uudddudduuud  62.422                                 1.25
100/010/001  uudddu        99.553                                 1.42
100/010/002  uuuuudddddud  116.289                                1.15
100/011/002  uudduduudddu  144.782                                1.33
100/010/001  uudduu        148.300                                1.20
100/010/002  uudduddduudu  152.625                                1.20
100/010/001  uuuudd        159.953                                1.04
100/010/001  uuddud        191.706                                1.25
100/010/002  uuuudddddduu  197.084                                1.20
100/010/001  uuuddu        200.350                                1.27
100/010/002  uuudduddduud  206.408                                1.27
100/011/002  udduddduuduu  224.244                                1.22
100/011/002  udududdududu  240.390                                1.21

The order that is called the lowest from here on, polymorph S1
uuuuuu in 100/010/001

Heisenberg fit, E = −Σ J s·s′ over pairs of unit spins within 7.0 Å, polymorph S1: 45 orders, rms energy 291.430 meV, rms miss of an order that is left out 9.359 meV
pair   distance (Å)  pairs a cell  J (meV)  error (meV)
Mn–Mn  2.97–2.97     6             23.147   0.190
Mn–Mn  4.26–4.26     1             0.544    1.018
Mn–Mn  4.89–4.89     1             6.198    0.832
Mn–Mn  5.13–5.13     12            2.272    0.149
Mn–Mn  5.38–5.38     6             1.181    0.162
Mn–Mn  5.58–5.58     3             1.331    0.328
Mn–Mn  5.91–5.93     12            0.941    0.128
Mn–Mn  6.12–6.12     3             1.343    0.310
Mn–Mn  6.67–6.67     6             0.465    0.196
Mn–Ni  2.66–2.66     2             -2.181   0.552
Mn–Ni  3.48–3.48     6             1.218    0.219
Mn–Ni  3.61–3.61     6             0.841    0.217
Mn–Ni  3.83–3.83     6             10.967   0.221
Mn–Ni  5.78–5.78     12            0.135    0.109
Mn–Ni  6.20–6.20     6             0.951    0.185
Mn–Ni  6.27–6.28     6             -0.049   0.181
Mn–Ni  6.41–6.41     6             0.039    0.183
Ni–Ni  3.02–3.02     3             -0.462   0.415
Ni–Ni  5.13–5.13     6             0.309    0.277
Ni–Ni  5.96–5.96     3             0.631    0.331

Our DFT code, HSE06, polymorph S1, the lowest order, run in supercell 100/010/002
Crystal: 40 atoms, lattice volume = 438.640 Å³
Magnetization: 32.0000 μB (224.0000 up, 192.0000 down)
Absolute magnetization: 35.7973 μB (∫|ρ↑−ρ↓|, with the PAW one-centre terms)
E sigma→0 (E₀):  -123405.496147 eV

Our DFT code, HSE06, polymorph S1, a rival (uuuuuudddddd in 100/010/002), run in supercell 100/010/002
Crystal: 40 atoms, lattice volume = 438.640 Å³
Magnetization: 0.0000 μB (208.0000 up, 208.0000 down)
Absolute magnetization: 35.7311 μB (∫|ρ↑−ρ↓|, with the PAW one-centre terms)
E sigma→0 (E₀):  -123405.484185 eV

That rival above the lowest order, polymorph S1. It is the closest among the orders that fit one supercell with the lowest, kept their moments before the hybrid and differ from it in the fitted pairs' alignments. The hybrid's difference is rounded to a hundredth of a meV
functional  meV a primitive cell
r²SCAN+U    39.700
HSE06       5.980

Classical Monte Carlo on the fitted couplings, without anisotropy, polymorph S1. The order parameter m is the root of the spins' share in their strongest wavevector, and the other columns are the largest cell's. χ is from the net moment's mean square with nothing subtracted, so in a cell with a net moment it grows with the cell
T (K)  m, 432 spins  m, 1536 spins  m, 5184 spins  C (k_B a spin)  χ (μB/T a spin)  net moment / saturation  wavevector
96.5   0.861         0.855          0.851          1.04            68.1             0.865                    0 0 0
128    0.810         0.801          0.797          1.13            45.4             0.814                    0 0 0
158    0.756         0.747          0.741          1.32            32               0.760                    0 0 0
210    0.663         0.645          0.634          1.30            17.9             0.654                    0 0 0
279    0.485         0.456          0.436          1.75            6.4              0.451                    0 0 0
345    0.263         0.165          0.101          0.58            0.104            0.059                    0 0 0.167
458    0.220         0.129          0.075          0.23            0.0158           0.027                    0 0 0.167
600    0.212         0.120          0.069          0.12            0.00806          0.022                    0 0 0.167

Peaks in that Monte Carlo, polymorph S1
spins  peak of m's variance (K)  maximum of smoothed C (K)  its height (k_B a spin)
432    305.23                    279                        1.70
1536   309.38                    299                        1.62
5184   305.56                    279                        1.79
peak of m's variance for 8 sets of couplings drawn from the fit's errors, each cooled through half as many temperatures, 432 spins (K): 300.4, 306.01, 300.82, 303.37, 298.81, 300.48, 299.41, 299.98
their standard deviation (K): 2.38
m at the lowest temperature (2 K), from the smallest cell to the largest: 0.997, 0.997, 0.997
the largest cell's strongest wavevector at the 56 temperatures below the peak: 0 0 0 at 56
its highest m there: 0.997

The lowest order after its own relaxation in r²SCAN+U+D4, polymorph S1
state         atoms  volume (Å³ an atom)  space group  E (eV)       gap (eV)  moments (μB)
lowest order  20     10.966               R-3          -61770.4909  1.016     O |m| 0.18 to 0.25 Mn +3.36,+3.17,+3.17,+3.36 Ni +1.72,+1.72



Our DFT code, the lowest of the runs with spin–orbit coupling, polymorph S1. Fully relativistic potentials give this energy a zero of its own.
r²SCAN+U gives a shell that isn't half full too little orbital moment, in an f shell by several times, so its orbital and total moments here are unreliable
Magnetization: |M| = 15.9948 μB,  M = (-0.1487, +0.1344, +15.9936) μB
E sigma→0 (E₀):  -61710.818354 eV
--- Hubbard shell moments (per corrected site; Tr N in electrons; μ in μ_B) ---
  shell 0 (Mn): Tr N=4.8943  μ_S=(-0.0355, +0.0320, +3.8132)  μ_L=(+0.0001, -0.0001, -0.0134)  μ=(-0.0354, +0.0319, +3.7998)
  shell 1 (Mn): Tr N=4.9092  μ_S=(-0.0338, +0.0305, +3.6295)  μ_L=(+0.0001, -0.0001, -0.0158)  μ=(-0.0336, +0.0304, +3.6138)
  shell 2 (Mn): Tr N=4.9093  μ_S=(-0.0338, +0.0305, +3.6303)  μ_L=(+0.0001, -0.0001, -0.0158)  μ=(-0.0336, +0.0304, +3.6145)
  shell 3 (Mn): Tr N=4.8942  μ_S=(-0.0355, +0.0320, +3.8127)  μ_L=(+0.0001, -0.0001, -0.0134)  μ=(-0.0353, +0.0319, +3.7992)
  shell 4 (Ni): Tr N=8.1583  μ_S=(-0.0164, +0.0148, +1.7609)  μ_L=(-0.0008, +0.0007, +0.0902)  μ=(-0.0172, +0.0155, +1.8511)
  (the other shells' lines are left out)

Our DFT code, high-frequency dielectric tensor by linear response in HSE06, polymorph S1, and the hybrid's share of exact exchange
  7.507   -0.015   -0.012
 -0.015    7.529   -0.004
 -0.012   -0.004    6.548
3 / trace = 3 / 21.584 = 0.139
Our DFT code warned that the k-mesh looks too coarse for this response.

### Limits

An order is the lowest only among the collinear ones that were tried, and on the one state of the open shells that they started from. Any temperature is for classical spins with fitted couplings. For an open f shell that isn't half filled, those leave out the shell's large anisotropy, and the temperature is no prediction.

## Charges and bonding of Mn2NiHgO6 in polymorph S1

It is one ordered structure, in space group R-3.

Bader's analysis divides space at the surfaces across which the electron density has no gradient, so that each nucleus has a basin. The basins were found in the density of all electrons, rebuilt from the projector-augmented waves, with the weights of Yu and Trinkle in critic2. The smooth valence density was then added up in them, since a grid can't resolve the cusps at the nuclei.

The cell has 20 atoms, and these vectors in Å, which fix the axes x, y and z and all fractional coordinates: a₁ = (-2.5048, 4.3384, 0.0000); a₂ = (2.5048, 4.3384, 0.0000); a₃ = (0.0000, 2.8923, -9.6684). The density is that of r²SCAN+rVV10 in VASP at 600 eV, on a 6×6×3 mesh of k-points, and is tabulated on a grid of 90×90×180 points. A Hubbard U − J of 1.8 eV on the d shell of Mn and 3.2 eV on the d shell of Ni is added, as calculated in VASP for this composition, chosen within the range tried to match HSE06's moment, and the structure is kept as it was relaxed, without a U and with the relaxation's own spins. The spins are in the lowest collinear order that was found for a cell of 20 atoms, with all parallel.

```
       N       E                     dE             d eps       ncg     rms          rms(c)
DAV:   1     0.653737612443E+04    0.65374E+04   -0.10113E+05 27614   0.406E+03
DAV:   2     0.147022395085E+04   -0.50672E+04   -0.46787E+04 25668   0.159E+03
DAV:   3    -0.231101030110E+02   -0.14933E+04   -0.14052E+04 33428   0.950E+02
DAV:   4    -0.300545084558E+03   -0.27743E+03   -0.23873E+03 35020   0.471E+02
DAV:   5    -0.378010488594E+03   -0.77465E+02   -0.67245E+02 35156   0.325E+02
DAV:   6    -0.400180882918E+03   -0.22170E+02   -0.20787E+02 35360   0.194E+02    0.738E+01
DAV:   7    -0.280104808973E+03    0.12008E+03   -0.24541E+02 32964   0.317E+02    0.454E+01
DAV:   8    -0.275535219868E+03    0.45696E+01   -0.57903E+01 32044   0.250E+02    0.277E+01
DAV:   9    -0.278200318473E+03   -0.26651E+01   -0.17826E+01 35360   0.603E+01    0.230E+01
DAV:  10    -0.279261610477E+03   -0.10613E+01   -0.51124E+00 34936   0.472E+01    0.155E+01
DAV:  11    -0.279820766557E+03   -0.55916E+00   -0.30436E+00 34168   0.239E+01    0.654E+00
DAV:  12    -0.279884553090E+03   -0.63787E-01   -0.69941E-01 35152   0.264E+01    0.235E+00
DAV:  13    -0.279872325360E+03    0.12228E-01   -0.18594E-01 35080   0.773E+00    0.129E+00
DAV:  14    -0.279862418129E+03    0.99072E-02   -0.61844E-02 32216   0.101E+01    0.626E-01
DAV:  15    -0.279862690651E+03   -0.27252E-03   -0.26655E-02 34848   0.409E+00    0.417E-01
DAV:  16    -0.279861404438E+03    0.12862E-02   -0.10859E-02 32752   0.253E+00    0.146E-01
DAV:  17    -0.279861668762E+03   -0.26432E-03   -0.15743E-03 34856   0.625E-01    0.130E-01
DAV:  18    -0.279861680184E+03   -0.11422E-04   -0.30213E-04 30632   0.368E-01    0.842E-02
DAV:  19    -0.279861681105E+03   -0.92086E-06   -0.17601E-04 32088   0.352E-01    0.408E-02
DAV:  20    -0.279861718021E+03   -0.36916E-04   -0.21041E-05 17120   0.255E-01    0.406E-02
DAV:  21    -0.279861722172E+03   -0.41504E-05   -0.68000E-06 14176   0.128E-01
   1 F= -.27986172E+03 E0= -.27986172E+03  d E =-.193180E-63  mag=    16.0001
```

This is critic2's table, with the atoms in order of atomic number. Volumes are in bohr³, each of 0.14818 Å³. The last column has the valence electrons in each basin, and the columns cp, ncp and mult, which label the sites, aren't used. Nor are Pop and Lap, the sums of the whole density and its Laplacian, which the cusps spoil.

```
* Integrated atomic properties
# Integrable properties 1 to 4
# Id   cp   ncp   Name  Z   mult     Volume            Pop             Lap          electrons
  1    1    1      O    8   --   7.49893755E+01  9.13624690E+00 -6.10929145E-01  7.13686267E+00
  2    2    2      O    8   --   7.41349579E+01  9.01254778E+00  4.42607992E-01  7.02958544E+00
  3    3    2      O    8   --   7.42851391E+01  9.01332332E+00  7.67620970E-01  7.02964582E+00
  4    4    1      O    8   --   7.54031693E+01  9.13958795E+00  1.33139109E+00  7.14054313E+00
  5    5    1      O    8   --   7.53848658E+01  9.13963640E+00  1.71908308E-02  7.14047732E+00
  6    6    2      O    8   --   7.37718382E+01  9.02133418E+00  6.67832314E-01  7.02607883E+00
  7    7    2      O    8   --   7.37718379E+01  9.02130785E+00  6.67474068E-01  7.02607907E+00
  8    8    1      O    8   --   7.53848659E+01  9.13963840E+00  1.71677254E-02  7.14047735E+00
  9    9    1      O    8   --   7.54031695E+01  9.13958996E+00  1.33322793E+00  7.14054319E+00
  10   10   2      O    8   --   7.42851386E+01  9.01331744E+00  7.65458531E-01  7.02964600E+00
  11   11   2      O    8   --   7.41349577E+01  9.01254287E+00  4.43136536E-01  7.02958568E+00
  12   12   1      O    8   --   7.49893756E+01  9.13625734E+00 -6.10422735E-01  7.13686271E+00
  13   13   3      Mn   25  --   4.65006265E+01  2.23079015E+01  1.55773146E-01  1.29918802E+01
  14   14   4      Mn   25  --   4.42246990E+01  2.30989935E+01  2.98446450E-01  1.30101681E+01
  15   15   4      Mn   25  --   4.42247004E+01  2.30979298E+01  2.98459224E-01  1.30101683E+01
  16   16   3      Mn   25  --   4.65006269E+01  2.23083287E+01  1.55858367E-01  1.29918803E+01
  17   17   5      Ni   28  --   5.73256397E+01  2.75007840E+01 -1.29077709E+00  1.66181650E+01
  18   18   5      Ni   28  --   5.73256397E+01  2.74979895E+01 -1.28898115E+00  1.66181651E+01
  19   19   6      Hg   80  --   1.12980111E+02  7.51488403E+01 -1.77928414E+00  1.88765942E+01
  20   20   6      Hg   80  --   1.12980111E+02  7.51508424E+01 -1.78125091E+00  1.88765943E+01
------------------------------------------------------------------------------------------------
  Sum                            1.41800085E+03  4.05036940E+02  4.25792734E-12  2.08000003E+02
```

critic2 took 5.5 s, reading the grids included, with 16 threads (AMD EPYC).

The basins hold 208.000 of the cell's 208 valence electrons, and fill 210.13 of its 210.13 Å³. An atom's charge is the valence count that the calculation gives it, less the electrons N in its basin. Its radius is that of a sphere of the basin's volume.

The moments are sums of VASP's spin density in soft-edged spheres round the atoms, as large as can be without overlapping (radii Mn 0.84 Å, Ni 0.91 Å). They miss the spin between the spheres, so they can lie below VASP's projected moments.

| Site | Atoms | Fractional position | Valence | N | Charge (e) | Volume (Å³) | Radius (Å) | Moment in a sphere (μB) |
| --- | --- | --- | --- | --- | --- | --- | --- | --- |
| Mn1 | 2 | 0.427 0.427 0.720 | 15 | 12.992 | +2.008 | 6.89 | 1.18 | +2.68, +2.68 |
| Mn2 | 2 | 0.087 0.087 0.740 | 15 | 13.010 | +1.990 | 6.55 | 1.16 | +2.60, +2.60 |
| Ni | 2 | 0.824 0.824 0.528 | 18 | 16.618 | +1.382 | 8.49 | 1.27 | +1.70, +1.70 |
| Hg | 2 | 0.686 0.686 0.943 | 20 | 18.877 | +1.123 | 16.74 | 1.59 | +0.01, +0.01 |
| O1 | 6 | 0.809 0.430 0.622 | 6 | 7.139 | -1.139 | 11.15 | 1.39 | +0.04, +0.04, +0.04, +0.04, +0.04, +0.04 |
| O2 | 6 | 0.328 0.709 0.841 | 6 | 7.028 | -1.028 | 10.98 | 1.38 | -0.02, -0.02, -0.02, -0.02, -0.02, -0.02 |

For an error bar the charges were found again in r²SCAN+U with lighter settings: 500 eV, a 2×2×1 mesh, a grid of 72×72×144 points and no rVV10.

```
* Integrated atomic properties
# Integrable properties 1 to 4
# Id   cp   ncp   Name  Z   mult     Volume            Pop             Lap          electrons
  1    1    1      O    8   --   7.49788370E+01  9.12278837E+00 -2.41353886E-01  7.13526562E+00
  2    2    2      O    8   --   7.41143449E+01  9.04185496E+00 -3.20058155E-01  7.02810996E+00
  3    3    2      O    8   --   7.42832033E+01  9.01192774E+00 -7.85379596E-01  7.02808025E+00
  4    4    1      O    8   --   7.54127174E+01  9.13462096E+00  9.17068654E-02  7.13903117E+00
  5    5    1      O    8   --   7.53755730E+01  9.12511811E+00  3.87816248E-02  7.13886597E+00
  6    6    2      O    8   --   7.37527400E+01  9.08540173E+00 -4.80827432E-01  7.02454448E+00
  7    7    2      O    8   --   7.37527395E+01  9.08532346E+00 -4.80128927E-01  7.02454475E+00
  8    8    1      O    8   --   7.53755733E+01  9.12516546E+00  3.85225049E-02  7.13886598E+00
  9    9    1      O    8   --   7.54127176E+01  9.13466260E+00  9.14225698E-02  7.13903123E+00
  10   10   2      O    8   --   7.42832026E+01  9.01190251E+00 -7.84484182E-01  7.02808045E+00
  11   11   2      O    8   --   7.41143444E+01  9.04182091E+00 -3.20204616E-01  7.02811023E+00
  12   12   1      O    8   --   7.49788372E+01  9.12283574E+00 -2.41501932E-01  7.13526565E+00
  13   13   3      Mn   25  --   4.66258662E+01  2.20661511E+01  4.74689763E-02  1.30003995E+01
  14   14   4      Mn   25  --   4.43637462E+01  2.21815689E+01  9.52953674E-02  1.30196685E+01
  15   15   4      Mn   25  --   4.43637478E+01  2.21822579E+01  9.53187401E-02  1.30196688E+01
  16   16   3      Mn   25  --   4.66258668E+01  2.20665788E+01  4.74436776E-02  1.30003996E+01
  17   17   5      Ni   28  --   5.72814392E+01  2.57056154E+01 -2.46127161E-01  1.66174163E+01
  18   18   5      Ni   28  --   5.72814392E+01  2.57054021E+01 -2.46539074E-01  1.66174163E+01
  19   19   6      Hg   80  --   1.12811955E+02  7.32024062E+01  1.80022139E+00  1.88686159E+01
  20   20   6      Hg   80  --   1.12811955E+02  7.32050266E+01  1.80042325E+00  1.88686160E+01
------------------------------------------------------------------------------------------------
  Sum                            1.41800085E+03  3.95358429E+02  2.33568720E-12  2.07999997E+02
```

critic2 took 1.7 s, reading the grids included, with 16 threads (AMD EPYC).

Then they were found with those settings in the hybrid HSE06, with no U.

```
       N       E                     dE             d eps       ncg     rms          rms(c)
DAV:   1    -0.178196743624E+03   -0.17820E+03   -0.29083E+00  2848   0.285E+01    0.216E+00
DAV:   2    -0.178180282178E+03    0.16461E-01   -0.27639E-01  2912   0.105E+01    0.166E+00
DAV:   3    -0.178179737710E+03    0.54447E-03   -0.59686E-02  2928   0.468E+00    0.125E+00
DAV:   4    -0.178174749311E+03    0.49884E-02   -0.10858E-02  2928   0.163E+00    0.879E-01
DAV:   5    -0.178173102877E+03    0.16464E-02   -0.26872E-03  1728   0.100E+00    0.646E-01
DAV:   6    -0.178173175102E+03   -0.72225E-04   -0.72316E-03  1872   0.669E-01    0.482E-01
DAV:   7    -0.178172922131E+03    0.25297E-03   -0.32592E-04  1104   0.636E-01    0.352E-01
DAV:   8    -0.178172854944E+03    0.67188E-04   -0.32164E-04  1200   0.315E-01    0.261E-01
DAV:   9    -0.178172806865E+03    0.48079E-04   -0.18564E-04  1056   0.345E-01    0.194E-01
DAV:  10    -0.178172802259E+03    0.46058E-05   -0.26076E-04  1056   0.204E-01    0.151E-01
DAV:  11    -0.178172811806E+03   -0.95463E-05   -0.18382E-04  1056   0.297E-01    0.115E-01
DAV:  12    -0.178172823069E+03   -0.11263E-04   -0.14502E-04  1056   0.190E-01    0.901E-02
DAV:  13    -0.178172835918E+03   -0.12849E-04   -0.12024E-04  1008   0.231E-01    0.699E-02
DAV:  14    -0.178172846946E+03   -0.11028E-04   -0.95837E-05   912   0.173E-01
   1 F= -.17817285E+03 E0= -.17817285E+03  d E =-.877591E-34  mag=    16.0000
```

```
* Integrated atomic properties
# Integrable properties 1 to 4
# Id   cp   ncp   Name  Z   mult     Volume            Pop             Lap          electrons
  1    1    1      O    8   --   7.48644528E+01  9.12699802E+00 -1.83058659E-01  7.13955762E+00
  2    2    2      O    8   --   7.44609856E+01  9.06191162E+00 -4.74898847E-01  7.04809340E+00
  3    3    2      O    8   --   7.46316221E+01  9.03167906E+00 -7.68304403E-01  7.04774480E+00
  4    4    1      O    8   --   7.52873245E+01  9.13860708E+00  4.04385341E-02  7.14310422E+00
  5    5    1      O    8   --   7.52775092E+01  9.12940288E+00  5.12295671E-02  7.14323413E+00
  6    6    2      O    8   --   7.40829841E+01  9.10526374E+00 -7.06802224E-01  7.04435656E+00
  7    7    2      O    8   --   7.40829784E+01  9.10518440E+00 -7.06577969E-01  7.04435597E+00
  8    8    1      O    8   --   7.52775373E+01  9.12944972E+00  5.11252393E-02  7.14323400E+00
  9    9    1      O    8   --   7.52873545E+01  9.13865003E+00  4.04767235E-02  7.14310589E+00
  10   10   2      O    8   --   7.46316477E+01  9.03165341E+00 -7.67168941E-01  7.04774543E+00
  11   11   2      O    8   --   7.44609866E+01  9.06187811E+00 -4.75421963E-01  7.04809489E+00
  12   12   1      O    8   --   7.48644889E+01  9.12704619E+00 -1.83108602E-01  7.13955902E+00
  13   13   3      Mn   25  --   4.66969952E+01  2.20451001E+01  3.89342234E-02  1.29793352E+01
  14   14   4      Mn   25  --   4.44484363E+01  2.21613040E+01  6.32198552E-02  1.29994220E+01
  15   15   4      Mn   25  --   4.44484291E+01  2.21619933E+01  6.30978222E-02  1.29994204E+01
  16   16   3      Mn   25  --   4.66969654E+01  2.20455213E+01  3.89427760E-02  1.29793338E+01
  17   17   5      Ni   28  --   5.76003348E+01  2.57173712E+01 -2.21476302E-01  1.66288862E+01
  18   18   5      Ni   28  --   5.76003243E+01  2.57171557E+01 -2.21751481E-01  1.66288835E+01
  19   19   6      Hg   80  --   1.11649738E+02  7.31598597E+01  2.15995642E+00  1.88262644E+01
  20   20   6      Hg   80  --   1.11649751E+02  7.31624812E+01  2.16114823E+00  1.88262654E+01
------------------------------------------------------------------------------------------------
  Sum                            1.41800085E+03  3.95358511E+02 -6.12887519E-12  2.07999997E+02
```

The error bar is the root of the sum of the squares of the two changes in each element's mean. It covers the settings and the choice between these two functionals, and not the choice of how to divide space.

| Element | First run (e) | Lighter settings (e) | HSE06 (e) | ± |
| --- | --- | --- | --- | --- |
| Mn | +1.999 | +1.990 | +2.011 | 0.023 |
| Ni | +1.382 | +1.383 | +1.371 | 0.012 |
| Hg | +1.123 | +1.131 | +1.174 | 0.043 |
| O | -1.084 | -1.082 | -1.094 | 0.012 |

Hirshfeld's rule divides space otherwise. It shares the density at each point among the atoms in proportion to their free, neutral densities, and usually gives smaller charges. Here it was applied to the smooth valence density of the first run.

```
* Integrated atomic properties
# Integrable properties 1 to 4
# Id   cp   ncp   Name  Z   mult     Volume            Pop             Lap          electrons
  1    1    1      O    8   --   4.87668528E+01  8.25438545E+00 -2.23396981E+00  6.26261330E+00
  2    2    2      O    8   --   5.10176139E+01  8.27027441E+00 -1.92654589E+00  6.29209939E+00
  3    3    2      O    8   --   5.10176672E+01  8.27099175E+00 -1.92666173E+00  6.29210129E+00
  4    4    1      O    8   --   4.87668702E+01  8.25404868E+00 -2.23323221E+00  6.26261596E+00
  5    5    1      O    8   --   4.87669564E+01  8.25416353E+00 -2.23289179E+00  6.26261649E+00
  6    6    2      O    8   --   5.10176922E+01  8.28257153E+00 -1.92567481E+00  6.29210347E+00
  7    7    2      O    8   --   5.10176922E+01  8.28252883E+00 -1.92572809E+00  6.29208726E+00
  8    8    1      O    8   --   4.87669564E+01  8.25417559E+00 -2.23286482E+00  6.26262657E+00
  9    9    1      O    8   --   4.87668702E+01  8.25405642E+00 -2.23321694E+00  6.26262173E+00
  10   10   2      O    8   --   5.10176672E+01  8.27096983E+00 -1.92671339E+00  6.29208537E+00
  11   11   2      O    8   --   5.10176139E+01  8.27025229E+00 -1.92660287E+00  6.29208234E+00
  12   12   1      O    8   --   4.87668528E+01  8.25440298E+00 -2.23395088E+00  6.26262043E+00
  13   13   3      Mn   25  --   9.34419905E+01  2.39147727E+01  4.16051316E+00  1.45841473E+01
  14   14   4      Mn   25  --   9.16768922E+01  2.47223833E+01  4.10765755E+00  1.46186841E+01
  15   15   4      Mn   25  --   9.16768923E+01  2.47213123E+01  4.10765270E+00  1.46186773E+01
  16   16   3      Mn   25  --   9.34419905E+01  2.39152128E+01  4.16054440E+00  1.45841604E+01
  17   17   5      Ni   28  --   9.11846766E+01  2.85823538E+01  2.67494211E+00  1.76884342E+01
  18   18   5      Ni   28  --   9.11846766E+01  2.85795499E+01  2.67492194E+00  1.76884249E+01
  19   19   6      Hg   80  --   1.33343211E+02  7.57132673E+01  1.53591344E+00  1.94446017E+01
  20   20   6      Hg   80  --   1.33343211E+02  7.57152667E+01  1.53590794E+00  1.94445992E+01
------------------------------------------------------------------------------------------------
  Sum                            1.41800085E+03  4.05036940E+02 -4.74624784E-10  2.08000003E+02
```

critic2 took 11.3 s, reading the grids included, with 16 threads (AMD EPYC).

| Element | Valence | Mean N | Hirshfeld charge (e) | Bader charge (e) |
| --- | --- | --- | --- | --- |
| Mn | 15 | 14.601 | +0.399 | +1.999 |
| Ni | 18 | 17.688 | +0.312 | +1.382 |
| Hg | 20 | 19.445 | +0.555 | +1.123 |
| O | 6 | 6.277 | -0.277 | -1.084 |

The nominal charges are oxidation states that were assumed with the composition, and not calculated, so they need not be this structure's. Against them the mean Bader charges are Mn +2.00 for +4 (50%), Ni +1.38 for +2 (69%), Hg +1.12 for +2 (56%) and O -1.08 for -2 (54%).

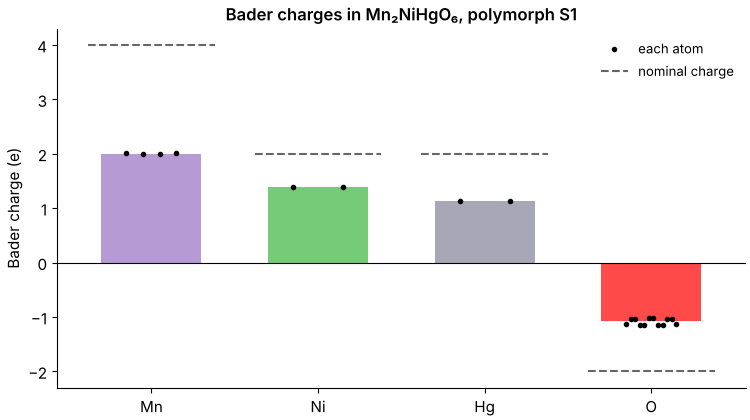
The Bader charge of each atom (dots) and each element's mean (bars), with the assumed nominal charges (dashed).

Neighbours are pairs with no third atom in the sphere that they span, and within 1.2 times either atom's nearest distance, with each distance scaled by the two covalent radii. A contact with under a fifth of the density of the densest one between the same elements is left out, as is one whose line dips twice. Along each pair's straight line the density of all electrons was interpolated, and its least value found. That lies close to the bond critical point of an unbent bond. It is low where closed shells touch, and higher where electrons are shared. Its place divides the distance into two radii.

| Pair | Distance (Å) | In the cell | Least density (e/Å³) | First radius (Å) | Second radius (Å) |
| --- | --- | --- | --- | --- | --- |
| Mn2–O2 | 1.856 | 6 | 0.870 | 0.91 | 0.95 |
| Mn1–O2 | 1.897 | 6 | 0.790 | 0.93 | 0.97 |
| Mn1–O1 | 1.932 | 6 | 0.720 | 0.95 | 0.99 |
| Mn2–O1 | 1.932 | 6 | 0.728 | 0.95 | 0.99 |
| Ni–O1 | 1.995 | 6 | 0.524 | 0.96 | 1.04 |
| Ni–O1 | 2.130 | 6 | 0.387 | 1.02 | 1.11 |
| Hg–O2 | 2.216 | 6 | 0.530 | 1.20 | 1.02 |
| Hg–O2 | 2.569 | 6 | 0.246 | 1.36 | 1.21 |
| Mn2–Ni | 2.596 | 2 | 0.220 | 1.27 | 1.32 |
| Hg–Hg | 3.098 | 3 | 0.149 | 1.55 | 1.55 |

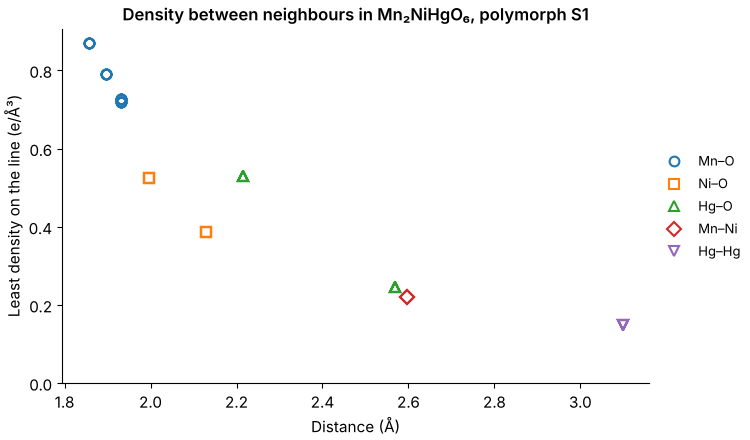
The least electron density on the straight line between each pair of neighbours, against their distance.

This is the density in e/Å³ along the densest contact of each pair of elements, against the share of the way from the first atom to the second.

| Share | Mn–O, 1.86 Å | Ni–O, 2.00 Å | Hg–O, 2.22 Å | Mn–Ni, 2.60 Å | Hg–Hg, 3.10 Å |
| --- | --- | --- | --- | --- | --- |
| 0.15 | 21.6 | 30 | 50.2 | 15.6 | 16.1 |
| 0.20 | 14.9 | 15.7 | 18.6 | 6.81 | 6.54 |
| 0.25 | 8.64 | 6.96 | 9.79 | 2.65 | 2.57 |
| 0.30 | 4.5 | 3.01 | 4.99 | 1.08 | 1.08 |
| 0.35 | 2.35 | 1.39 | 2.52 | 0.511 | 0.504 |
| 0.40 | 1.36 | 0.765 | 1.34 | 0.305 | 0.269 |
| 0.45 | 0.958 | 0.55 | 0.793 | 0.234 | 0.175 |
| 0.50 | 0.871 | 0.534 | 0.571 | 0.22 | 0.149 |
| 0.55 | 0.981 | 0.647 | 0.535 | 0.243 | 0.175 |
| 0.60 | 1.27 | 0.894 | 0.646 | 0.326 | 0.269 |
| 0.65 | 1.76 | 1.33 | 0.929 | 0.547 | 0.504 |
| 0.70 | 2.52 | 2.02 | 1.46 | 1.13 | 1.08 |
| 0.75 | 3.62 | 3.1 | 2.37 | 2.75 | 2.57 |
| 0.80 | 5.08 | 4.65 | 3.81 | 7.53 | 6.54 |
| 0.85 | 6.95 | 6.61 | 5.79 | 20.6 | 16.1 |

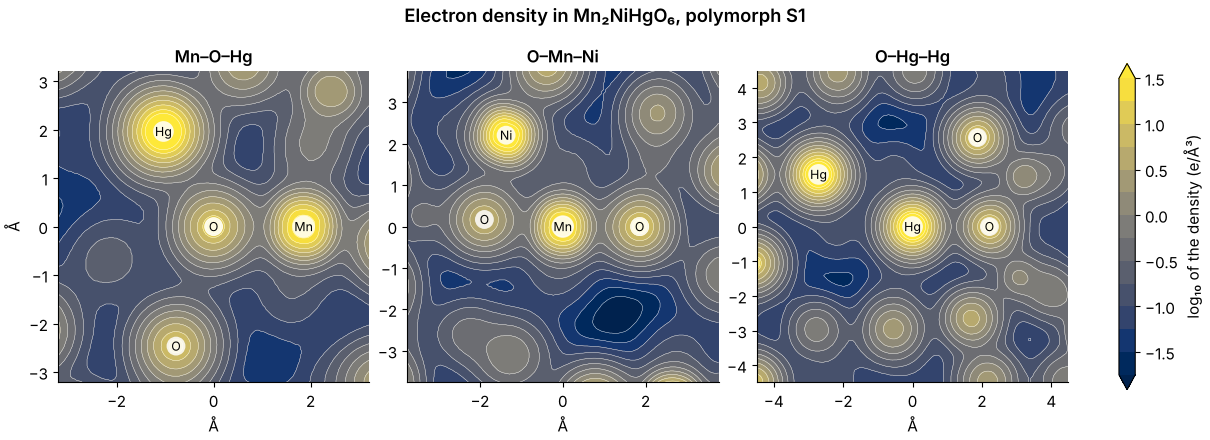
The density of all electrons in planes through Mn–O–Hg, O–Mn–Ni and O–Hg–Hg, with contours a quarter of a decade apart. Atoms within 0.35 Å of a plane are labelled.

The electron localisation function, ELF, is near 1 where electrons pair, 0.5 in a uniform gas, and near 0 between closed shells. It was found from the smooth valence orbitals, as the mean of the two spins', on a grid of 30×30×60 points, so it is only qualitative near a nucleus, and means nothing inside the cores. These are its values along the same lines.

| Share | Mn–O | Ni–O | Hg–O | Mn–Ni | Hg–Hg |
| --- | --- | --- | --- | --- | --- |
| 0.25 | 0.66 | 0.39 | 0.60 | 0.52 | 0.49 |
| 0.30 | 0.57 | 0.25 | 0.56 | 0.30 | 0.40 |
| 0.35 | 0.39 | 0.15 | 0.46 | 0.15 | 0.29 |
| 0.40 | 0.22 | 0.09 | 0.34 | 0.09 | 0.19 |
| 0.45 | 0.17 | 0.08 | 0.21 | 0.08 | 0.11 |
| 0.50 | 0.26 | 0.19 | 0.14 | 0.09 | 0.08 |
| 0.55 | 0.50 | 0.45 | 0.19 | 0.10 | 0.11 |
| 0.60 | 0.74 | 0.70 | 0.41 | 0.14 | 0.19 |
| 0.65 | 0.83 | 0.83 | 0.68 | 0.21 | 0.29 |
| 0.70 | 0.84 | 0.86 | 0.81 | 0.33 | 0.40 |
| 0.75 | 0.81 | 0.84 | 0.84 | 0.44 | 0.49 |

| Pair | Mean ELF where the density is least |
| --- | --- |
| Mn–O | 0.23 |
| Ni–O | 0.12 |
| Hg–O | 0.13 |
| Mn–Ni | 0.09 |
| Hg–Hg | 0.08 |

Its maxima above 0.6 that lie over 0.45 Å from every nucleus mark bonding pairs, lone pairs, or the closed outer shell of an anion or a cation. One this close to a heavy atom can lie inside its core. In a void with almost no density the function is unreliable. Those over 0.5 Å beyond the nearest atom's covalent radius aren't listed. This is the highest beside each site.

| Nearest site | ELF | Fractional position | Distance (Å) | Next nearest | Its distance (Å) |
| --- | --- | --- | --- | --- | --- |
| O2 | 0.87 | 0.200 0.233 0.883 | 0.60 | Mn2 | 2.07 |
| O1 | 0.86 | 0.033 0.800 0.617 | 0.57 | Ni | 1.48 |
| Mn2 | 0.72 | 0.067 0.000 0.750 | 0.47 | O2 | 1.65 |
| Mn1 | 0.72 | 0.600 0.600 0.233 | 0.46 | O2 | 1.58 |
| Hg | 0.61 | 0.400 0.300 0.083 | 0.52 | O2 | 1.69 |

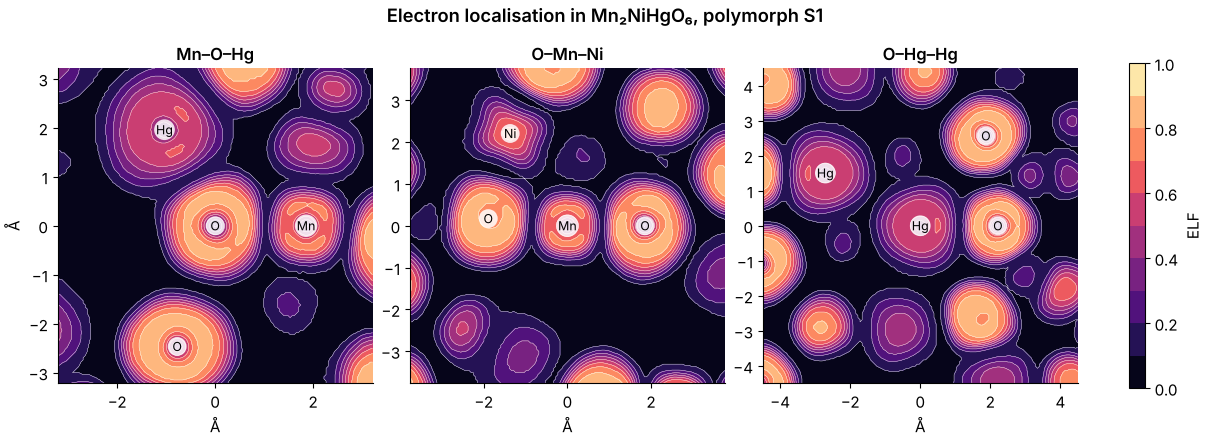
The electron localisation function of the valence electrons in planes through Mn–O–Hg, O–Mn–Ni and O–Hg–Hg. Atoms within 0.35 Å of a plane are labelled, and values inside their cores mean nothing. Any specks or ragged edges where the density is low are numerical noise.

VASP averages an electron's electrostatic energy in the smooth density over a small sphere round each nucleus. Between atoms of one element, a lower energy tends to bind the core electrons more tightly. It isn't a core level, which also feels exchange and correlation, and the true shape of the atom's own shells inside its sphere. So calculated core levels can split by more or less. These are VASP's values in eV, with the atoms in order of atomic number.

```
 average (electrostatic) potential at core
       1-117.8916       2-118.2280       3-118.2280       4-117.8916       5-117.8917
       6-118.2280       7-118.2284       8-117.8914       9-117.8915      10-118.2284
      11-118.2284      12-117.8914      13 -94.9070      14 -94.7735      15 -94.7737
      16 -94.9068      17 -87.3367      18 -87.3369      19 -94.0394      20 -94.0394
```

| Site | Energy at the core (eV) | Below the element's mean (eV) | Madelung potential of the Bader charges (V) | Of the nominal charges (V) |
| --- | --- | --- | --- | --- |
| Mn1 | -94.907 | +0.07 | -23.17 | -44.52 |
| Mn2 | -94.774 | -0.07 | -22.88 | -44.56 |
| Ni | -87.337 | 0.00 | -16.46 | -26.04 |
| Hg | -94.039 | 0.00 | -11.96 | -22.11 |
| O1 | -117.892 | -0.17 | +14.61 | +25.85 |
| O2 | -118.228 | +0.17 | +12.97 | +25.69 |

The Madelung potentials are Ewald sums over point charges at the other nuclei. A higher one binds electrons more tightly, but it leaves out the atom's own charge and the shapes of its neighbours, so it need not follow small shifts. Their energy, E = ½ Σ qV, is -10.91 eV per atom with the Bader charges and -38.09 with the nominal ones.

## Thermal expansion and heat capacity of polymorph S1

The phonons here are calculated in the learned interatomic potential that was used for the structure search.

A harmonic crystal doesn't expand. A real one does because its frequencies change with strain, so that straining it can lower the phonons' free energy at the cost of some elastic energy. Two routes are taken. The first expands to first order about the static structure, which gives every direction. The second finds the least of the free energy over several volumes, which also gives the bulk modulus against temperature, but it keeps the static shape of the cell at each volume. Neither includes the change of frequency that the phonons' own amplitudes bring.

### Polymorph S1

The structure (R-3, 20 atoms) was taken from DFT and relaxed again in the learned potential, since phonons need a structure at rest in the forces that are used. Its volume went from 10.506 to 10.440 Å³ per atom, a change of −0.6%, and the furthest that an atom moved within the cell was 0.038 Å. The conventional cell is then a = 5.011, b = 5.011 and c = 28.801 Å, with α = 90.0°, β = 90.0° and γ = 120.0°.

The force constants come from moving each of the 20 atoms of the primitive cell by ±0.02 Å along three axes, in a supercell of 3420 atoms whose shortest repeat is 33.6 Å. On a mesh of 12×12×6 wave vectors, which avoids Γ, the frequencies reach 20.70 THz and average 11.24 THz. The lowest is 0.31 THz, so none is imaginary.

The mesh's modes are spread as follows, per atom of the crystal. Each mode is divided among the elements by their shares of its kinetic energy.

| Frequency (THz) | All | O | Mn | Ni | Hg |
| --- | --- | --- | --- | --- | --- |
| 0.00 to 0.69 | 0.0017 | 0.0004 | 0.0004 | 0.0002 | 0.0008 |
| 0.69 to 1.38 | 0.0104 | 0.0020 | 0.0022 | 0.0012 | 0.0051 |
| 1.38 to 2.07 | 0.1535 | 0.0086 | 0.0075 | 0.0023 | 0.1351 |
| 2.07 to 2.76 | 0.1095 | 0.0077 | 0.0087 | 0.0026 | 0.0905 |
| 2.76 to 3.45 | 0.0399 | 0.0037 | 0.0035 | 0.0041 | 0.0287 |
| 3.45 to 4.14 | 0.0650 | 0.0168 | 0.0160 | 0.0169 | 0.0154 |
| 4.14 to 4.83 | 0.0951 | 0.0271 | 0.0304 | 0.0301 | 0.0076 |
| 4.83 to 5.52 | 0.0961 | 0.0241 | 0.0329 | 0.0359 | 0.0032 |
| 5.52 to 6.21 | 0.1340 | 0.0317 | 0.0452 | 0.0543 | 0.0028 |
| 6.21 to 6.90 | 0.1009 | 0.0248 | 0.0316 | 0.0434 | 0.0011 |
| 6.90 to 7.59 | 0.1134 | 0.0275 | 0.0320 | 0.0528 | 0.0011 |
| 7.59 to 8.28 | 0.0772 | 0.0272 | 0.0327 | 0.0164 | 0.0008 |
| 8.28 to 8.97 | 0.1190 | 0.0887 | 0.0219 | 0.0073 | 0.0010 |
| 8.97 to 9.66 | 0.0841 | 0.0456 | 0.0311 | 0.0067 | 0.0008 |
| 9.66 to 10.35 | 0.0826 | 0.0596 | 0.0183 | 0.0034 | 0.0014 |
| 10.35 to 11.04 | 0.1519 | 0.1102 | 0.0348 | 0.0054 | 0.0014 |
| 11.04 to 11.73 | 0.2144 | 0.1392 | 0.0664 | 0.0072 | 0.0016 |
| 11.73 to 12.42 | 0.1512 | 0.0854 | 0.0619 | 0.0033 | 0.0006 |
| 13.11 to 13.80 | 0.0221 | 0.0192 | 0.0028 | 0.0001 | 0.0000 |
| 13.80 to 14.49 | 0.0828 | 0.0716 | 0.0106 | 0.0005 | 0.0000 |
| 14.49 to 15.18 | 0.1281 | 0.1173 | 0.0099 | 0.0008 | 0.0001 |
| 15.18 to 15.87 | 0.1727 | 0.1579 | 0.0142 | 0.0005 | 0.0001 |
| 15.87 to 16.56 | 0.0917 | 0.0787 | 0.0121 | 0.0007 | 0.0002 |
| 16.56 to 17.25 | 0.1627 | 0.1411 | 0.0202 | 0.0012 | 0.0002 |
| 17.25 to 17.94 | 0.0859 | 0.0735 | 0.0118 | 0.0005 | 0.0001 |
| 17.94 to 18.63 | 0.1160 | 0.1036 | 0.0117 | 0.0005 | 0.0001 |
| 18.63 to 19.32 | 0.1532 | 0.1417 | 0.0105 | 0.0008 | 0.0002 |
| 19.32 to 20.01 | 0.1351 | 0.1229 | 0.0111 | 0.0008 | 0.0002 |
| 20.01 to 20.70 | 0.0498 | 0.0423 | 0.0073 | 0.0001 | 0.0000 |

#### Heat capacity and entropy

With x = hν/kT, a mode adds k·x²eˣ/(eˣ − 1)² to the heat capacity, k[x/(eˣ − 1) − ln(1 − e⁻ˣ)] to the entropy, and hν/2 + kT ln(1 − e⁻ˣ) to the free energy. These are averaged over the mesh, and given per atom. The mean square frequency is 157.24 THz², which corresponds to a Debye temperature of (h/k)·√(5⟨ν²⟩/3) = 777 K.

| T (K) | Free energy (meV) | Energy (meV) | Entropy (k) | Cv (k) | Cv (J/(g K)) |
| --- | --- | --- | --- | --- | --- |
| 0 | 69.71 | 69.71 | 0.0000 | 0.0000 | 0.0000 |
| 30 | 69.66 | 69.82 | 0.0611 | 0.1480 | 0.0265 |
| 40 | 69.59 | 69.99 | 0.1156 | 0.2349 | 0.0420 |
| 50 | 69.46 | 70.23 | 0.1775 | 0.3244 | 0.0580 |
| 75 | 68.90 | 71.18 | 0.3536 | 0.5635 | 0.1007 |
| 100 | 67.93 | 72.67 | 0.5502 | 0.8163 | 0.1459 |
| 125 | 66.52 | 74.70 | 0.7596 | 1.0689 | 0.1911 |
| 150 | 64.65 | 77.26 | 0.9760 | 1.3086 | 0.2339 |
| 200 | 59.50 | 83.82 | 1.4110 | 1.7181 | 0.3071 |
| 250 | 52.51 | 91.92 | 1.8291 | 2.0248 | 0.3619 |
| 300 | 43.78 | 101.15 | 2.2190 | 2.2465 | 0.4016 |
| 350 | 33.44 | 111.19 | 2.5779 | 2.4064 | 0.4301 |
| 400 | 21.61 | 121.82 | 2.9073 | 2.5233 | 0.4510 |
| 450 | 8.42 | 132.89 | 3.2098 | 2.6104 | 0.4666 |
| 500 | −6.02 | 144.29 | 3.4884 | 2.6764 | 0.4784 |
| 600 | −38.27 | 167.77 | 3.9851 | 2.7677 | 0.4947 |
| 700 | −74.51 | 191.89 | 4.4164 | 2.8258 | 0.5051 |
| 800 | −114.24 | 216.42 | 4.7964 | 2.8648 | 0.5121 |
| 900 | −157.06 | 241.23 | 5.1355 | 2.8922 | 0.5170 |
| 1000 | −202.65 | 266.25 | 5.4413 | 2.9121 | 0.5205 |

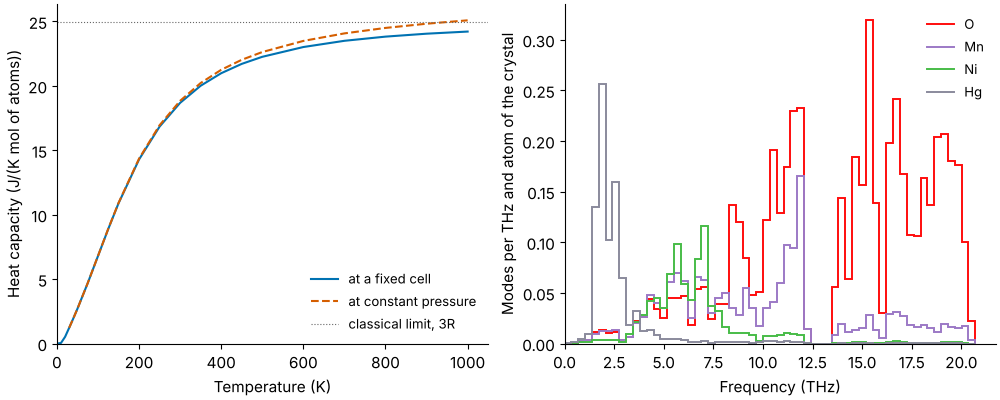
The lattice's heat capacity in S1 (left), and the density of the phonons from which it comes, divided among the elements by their shares of each mode's kinetic energy (right).

#### Stiffness

The cell was strained by ±0.6% in each of the six Voigt directions, with shears as engineering strains, and its atoms were relaxed each time. x, y and z are the Cartesian axes in which the conventional cell's unit vectors are a = (−0.500, 0.866, 0.000), b = (1.000, 0.000, 0.000), c = (0.000, 0.000, −1.000). Stresses are in GPa, and positive in tension.

| Strain | xx | yy | zz | yz | xz | xy | Energy (meV/atom) | Largest shift (Å) |
| --- | --- | --- | --- | --- | --- | --- | --- | --- |
| +xx | 1.883 | 0.827 | 0.740 | −0.052 | −0.041 | 0.000 | 0.370 | 0.007 |
| −xx | −1.930 | −0.868 | −0.775 | 0.054 | 0.047 | 0.000 | 0.376 | 0.007 |
| +yy | 0.828 | 1.881 | 0.740 | 0.052 | 0.040 | 0.000 | 0.369 | 0.007 |
| −yy | −0.867 | −1.931 | −0.775 | −0.053 | −0.048 | 0.000 | 0.376 | 0.007 |
| +zz | 0.742 | 0.742 | 1.380 | 0.000 | 0.000 | 0.000 | 0.271 | 0.009 |
| −zz | −0.774 | −0.774 | −1.395 | 0.000 | 0.000 | 0.000 | 0.272 | 0.009 |
| +yz | −0.062 | 0.046 | −0.008 | 0.141 | 0.000 | 0.043 | 0.028 | 0.015 |
| −yz | 0.044 | −0.059 | −0.008 | −0.152 | 0.000 | −0.045 | 0.029 | 0.015 |
| +xz | −0.051 | 0.035 | −0.008 | 0.006 | 0.147 | −0.051 | 0.029 | 0.015 |
| −xz | 0.037 | −0.053 | −0.008 | 0.006 | −0.146 | 0.054 | 0.029 | 0.015 |
| +xy | −0.001 | −0.001 | −0.001 | 0.044 | −0.052 | 0.530 | 0.104 | 0.005 |
| −xy | −0.001 | −0.001 | −0.001 | −0.044 | 0.053 | −0.529 | 0.104 | 0.005 |

Each column of the stiffness is the difference between two such stresses over 0.012. So C₁₁ = (1.883 − (−1.930))/0.012 = 317.7 GPa. Making the matrix symmetric and giving it the relaxed structure's symmetry changes no entry by more than 0.1 GPa.

| C (GPa) | xx | yy | zz | yz | xz | xy |
| --- | --- | --- | --- | --- | --- | --- |
| xx | 317.7 | 141.3 | 126.3 | −8.8 | −7.3 | 0.0 |
| yy | 141.3 | 317.7 | 126.3 | 8.8 | 7.3 | 0.0 |
| zz | 126.3 | 126.3 | 231.2 | 0.0 | 0.0 | 0.0 |
| yz | −8.8 | 8.8 | 0.0 | 24.4 | 0.0 | 7.3 |
| xz | −7.3 | 7.3 | 0.0 | 0.0 | 24.4 | −8.8 |
| xy | 0.0 | 0.0 | 0.0 | 7.3 | −8.8 | 88.2 |

Its least eigenvalue is 22.5 GPa, so it resists every strain. Its inverse is the compliance S, and one over the sum of S's upper left nine entries is the static bulk modulus under even pressure, 178.3 GPa.

#### Grüneisen parameters

The force constants were calculated again in each of the twelve strained cells. A mode with eigenvector e and angular frequency ω then has γᵢ = −⟨e|∂D/∂εᵢ|e⟩/(2ω²) = −∂ln ω/∂εᵢ, where D is the dynamical matrix, and its volume parameter is the mean of γ along x, y and z. The optical modes at Γ are these. Each tensor is given the relaxed structure's symmetry, since a supercell can have less. Modes within 0.005 THz share their mean. No separate long-range electric term is added to the phonons, so the splitting of longitudinal from transverse optical modes is missing at Γ and rough near it.

| Mode | THz | Mostly | γ xx | γ yy | γ zz | γ volume |
| --- | --- | --- | --- | --- | --- | --- |
| 4 | 2.01 | Hg 96% | 2.65 | 2.65 | 1.73 | 2.34 |
| 5 | 2.16 | Hg 61% | 3.72 | 3.72 | 2.55 | 3.33 |
| 6 | 2.17 | Hg 61% | 3.72 | 3.72 | 2.55 | 3.33 |
| 7 | 3.01 | Hg 51% | 1.20 | 1.20 | 2.34 | 1.58 |
| 8 | 3.01 | Hg 51% | 1.20 | 1.20 | 2.34 | 1.58 |
| 9 | 3.66 | Hg 55% | 2.95 | 2.95 | 2.18 | 2.69 |
| 10 | 4.10 | Hg 36% | 1.84 | 1.84 | 2.46 | 2.04 |
| 11 | 4.11 | Hg 36% | 1.84 | 1.84 | 2.46 | 2.04 |
| 12 | 5.57 | Ni 49% | 1.24 | 1.24 | 1.24 | 1.24 |
| 13 | 6.01 | Ni 40% | 1.74 | 1.74 | 2.32 | 1.93 |
| 14 | 6.30 | Ni 48% | 1.38 | 1.38 | 1.96 | 1.57 |
| 15 | 6.31 | Ni 48% | 1.44 | 1.44 | 1.97 | 1.61 |
| 16 | 7.06 | Mn 43% | 1.40 | 1.40 | 1.12 | 1.31 |
| 17 | 7.30 | Ni 77% | 1.60 | 1.60 | 1.64 | 1.61 |
| 18 | 7.30 | Ni 77% | 1.59 | 1.59 | 1.53 | 1.57 |
| 19 | 8.15 | Mn 87% | 0.58 | 0.58 | 0.89 | 0.68 |
| 20 | 8.36 | Mn 55% | 0.79 | 0.79 | 1.21 | 0.93 |
| 21 | 8.45 | O 80% | 0.43 | 0.43 | 1.15 | 0.67 |
| 22 | 8.45 | O 80% | 0.43 | 0.43 | 1.15 | 0.67 |
| 23 | 8.84 | O 77% | 0.61 | 0.61 | 1.44 | 0.89 |
| 24 | 8.84 | O 77% | 0.61 | 0.61 | 1.44 | 0.89 |
| 25 | 10.62 | O 92% | 0.70 | 0.70 | 0.67 | 0.69 |
| 26 | 10.63 | O 92% | 0.70 | 0.70 | 0.67 | 0.69 |
| 27 | 11.07 | O 93% | 0.95 | 0.95 | 0.97 | 0.96 |
| 28 | 11.07 | O 93% | 0.95 | 0.95 | 0.97 | 0.96 |
| 29 | 11.18 | O 82% | 0.78 | 0.78 | 1.64 | 1.07 |
| 30 | 11.51 | O 87% | 0.65 | 0.65 | 1.34 | 0.88 |
| 31 | 11.65 | O 84% | 1.05 | 1.05 | 0.71 | 0.94 |
| 32 | 11.82 | Mn 82% | 1.04 | 1.04 | 0.85 | 0.98 |
| 33 | 11.83 | Mn 80% | 1.04 | 1.04 | 0.85 | 0.98 |
| 34 | 11.83 | Mn 83% | 1.04 | 1.04 | 0.85 | 0.98 |
| 35 | 11.84 | Mn 82% | 1.09 | 1.09 | 0.83 | 1.00 |
| 36 | 11.84 | O 93% | 1.09 | 1.09 | 0.83 | 1.00 |
| 37 | 14.17 | O 79% | 1.98 | 1.98 | 0.92 | 1.62 |
| 38 | 14.17 | O 79% | 1.98 | 1.98 | 0.92 | 1.62 |
| 39 | 14.31 | O 82% | 1.97 | 1.97 | 0.93 | 1.62 |
| 40 | 14.32 | O 82% | 1.93 | 1.93 | 0.93 | 1.60 |
| 41 | 15.05 | O 88% | 1.38 | 1.38 | 0.89 | 1.22 |
| 42 | 15.05 | O 88% | 1.39 | 1.39 | 0.91 | 1.23 |
| 43 | 15.30 | O 91% | 2.02 | 2.02 | 0.68 | 1.57 |
| 44 | 15.39 | O 86% | 1.49 | 1.49 | 1.04 | 1.34 |
| 45 | 15.40 | O 86% | 1.49 | 1.49 | 1.04 | 1.34 |
| 46 | 15.53 | O 96% | 1.89 | 1.89 | 0.62 | 1.46 |
| 47 | 16.62 | O 98% | 1.71 | 1.71 | 1.05 | 1.49 |
| 48 | 16.62 | O 98% | 1.71 | 1.71 | 1.05 | 1.49 |
| 49 | 17.13 | O 98% | 1.76 | 1.76 | 1.19 | 1.57 |
| 50 | 17.13 | O 98% | 1.76 | 1.76 | 1.19 | 1.57 |
| 51 | 17.50 | O 69% | 1.64 | 1.64 | 0.79 | 1.36 |
| 52 | 17.98 | O 94% | 1.45 | 1.45 | 1.41 | 1.44 |
| 53 | 17.98 | O 94% | 1.45 | 1.45 | 1.41 | 1.44 |
| 54 | 18.47 | O 94% | 1.47 | 1.47 | 1.45 | 1.46 |
| 55 | 18.47 | O 94% | 1.47 | 1.47 | 1.45 | 1.46 |
| 56 | 18.78 | O 97% | 1.36 | 1.36 | 0.74 | 1.15 |
| 57 | 18.85 | O 98% | 1.43 | 1.43 | 0.71 | 1.19 |
| 58 | 19.76 | O 91% | 1.38 | 1.38 | 0.89 | 1.22 |
| 59 | 19.88 | O 97% | 1.42 | 1.42 | 1.04 | 1.29 |
| 60 | 20.72 | O 79% | 1.51 | 1.51 | 0.92 | 1.32 |

Over the whole mesh, with the branches numbered by frequency at each wave vector:

| Branch | Range (THz) | Mean γ | Its standard deviation | Heat capacity at 300 K (k) | Mostly |
| --- | --- | --- | --- | --- | --- |
| 1 | 0.31 to 1.72 | 1.75 | 0.63 | 0.995 | Hg 83% |
| 2 | 0.36 to 1.88 | 1.63 | 0.75 | 0.994 | Hg 84% |
| 3 | 0.65 to 2.03 | 1.94 | 0.41 | 0.993 | Hg 90% |
| 4 | 1.56 to 2.55 | 1.76 | 0.39 | 0.989 | Hg 83% |
| 5 | 1.86 to 2.62 | 1.91 | 0.33 | 0.987 | Hg 82% |
| 6 | 2.01 to 2.92 | 2.18 | 0.26 | 0.985 | Hg 84% |
| 7 | 3.03 to 4.42 | 1.37 | 0.24 | 0.970 | O 27% |
| 8 | 3.06 to 4.58 | 1.31 | 0.43 | 0.966 | Ni 32% |
| 9 | 3.34 to 4.76 | 1.20 | 0.37 | 0.960 | Ni 39% |
| 10 | 4.11 to 5.28 | 1.18 | 0.40 | 0.952 | Mn 39% |
| 11 | 4.15 to 5.49 | 1.28 | 0.34 | 0.944 | Ni 36% |
| 12 | 5.23 to 5.83 | 1.28 | 0.22 | 0.936 | Ni 43% |
| 13 | 5.54 to 5.98 | 1.37 | 0.22 | 0.932 | Ni 46% |
| 14 | 5.76 to 6.29 | 1.14 | 0.29 | 0.926 | Mn 38% |
| 15 | 5.94 to 6.76 | 1.35 | 0.22 | 0.916 | Ni 50% |
| 16 | 6.62 to 7.28 | 1.21 | 0.18 | 0.907 | Mn 36% |
| 17 | 6.80 to 7.32 | 1.41 | 0.18 | 0.902 | Ni 51% |
| 18 | 6.87 to 7.48 | 1.37 | 0.17 | 0.898 | Ni 52% |
| 19 | 7.32 to 8.25 | 0.97 | 0.21 | 0.882 | Mn 49% |
| 20 | 7.59 to 8.49 | 1.31 | 0.26 | 0.875 | O 37% |
| 21 | 8.25 to 8.64 | 1.03 | 0.18 | 0.859 | O 77% |
| 22 | 8.48 to 8.84 | 1.09 | 0.15 | 0.854 | O 75% |
| 23 | 8.75 to 9.43 | 1.00 | 0.12 | 0.841 | O 58% |
| 24 | 8.78 to 9.65 | 1.06 | 0.16 | 0.834 | O 56% |
| 25 | 9.81 to 10.66 | 1.02 | 0.18 | 0.806 | O 74% |
| 26 | 9.93 to 10.72 | 1.08 | 0.18 | 0.801 | O 70% |
| 27 | 10.25 to 11.05 | 0.99 | 0.07 | 0.794 | O 78% |
| 28 | 10.40 to 11.11 | 1.04 | 0.07 | 0.789 | O 78% |
| 29 | 10.88 to 11.30 | 1.26 | 0.09 | 0.777 | O 63% |
| 30 | 10.99 to 11.49 | 1.26 | 0.14 | 0.773 | O 58% |
| 31 | 11.16 to 11.64 | 0.93 | 0.12 | 0.764 | O 61% |
| 32 | 11.30 to 11.78 | 0.96 | 0.07 | 0.759 | O 61% |
| 33 | 11.52 to 11.83 | 0.93 | 0.08 | 0.755 | O 72% |
| 34 | 11.68 to 11.92 | 0.86 | 0.07 | 0.750 | O 68% |
| 35 | 11.83 to 12.00 | 0.89 | 0.07 | 0.746 | O 55% |
| 36 | 11.88 to 12.16 | 0.92 | 0.08 | 0.741 | O 50% |
| 37 | 13.52 to 14.20 | 1.60 | 0.03 | 0.672 | O 86% |
| 38 | 13.59 to 14.31 | 1.54 | 0.03 | 0.668 | O 87% |
| 39 | 14.29 to 14.89 | 1.46 | 0.04 | 0.645 | O 92% |
| 40 | 14.38 to 15.06 | 1.44 | 0.03 | 0.638 | O 92% |
| 41 | 15.00 to 15.29 | 1.42 | 0.06 | 0.627 | O 90% |
| 42 | 15.07 to 15.45 | 1.42 | 0.05 | 0.621 | O 92% |
| 43 | 15.28 to 15.58 | 1.39 | 0.03 | 0.614 | O 90% |
| 44 | 15.40 to 15.63 | 1.39 | 0.03 | 0.611 | O 91% |
| 45 | 15.51 to 16.44 | 1.33 | 0.08 | 0.587 | O 85% |
| 46 | 15.58 to 16.65 | 1.35 | 0.08 | 0.578 | O 87% |
| 47 | 16.49 to 16.81 | 1.47 | 0.06 | 0.571 | O 87% |
| 48 | 16.63 to 17.07 | 1.47 | 0.06 | 0.564 | O 89% |
| 49 | 16.87 to 17.29 | 1.44 | 0.06 | 0.557 | O 84% |
| 50 | 16.93 to 17.72 | 1.40 | 0.07 | 0.546 | O 86% |
| 51 | 17.41 to 18.17 | 1.44 | 0.05 | 0.530 | O 86% |
| 52 | 17.82 to 18.30 | 1.44 | 0.06 | 0.519 | O 89% |
| 53 | 18.00 to 18.77 | 1.37 | 0.07 | 0.508 | O 88% |
| 54 | 18.33 to 18.97 | 1.33 | 0.07 | 0.498 | O 94% |
| 55 | 18.44 to 19.18 | 1.23 | 0.07 | 0.490 | O 94% |
| 56 | 18.80 to 19.33 | 1.22 | 0.03 | 0.484 | O 91% |
| 57 | 18.85 to 19.66 | 1.25 | 0.04 | 0.476 | O 91% |
| 58 | 19.48 to 19.76 | 1.25 | 0.02 | 0.466 | O 91% |
| 59 | 19.68 to 19.95 | 1.28 | 0.02 | 0.460 | O 91% |
| 60 | 20.01 to 20.70 | 1.31 | 0.03 | 0.447 | O 85% |

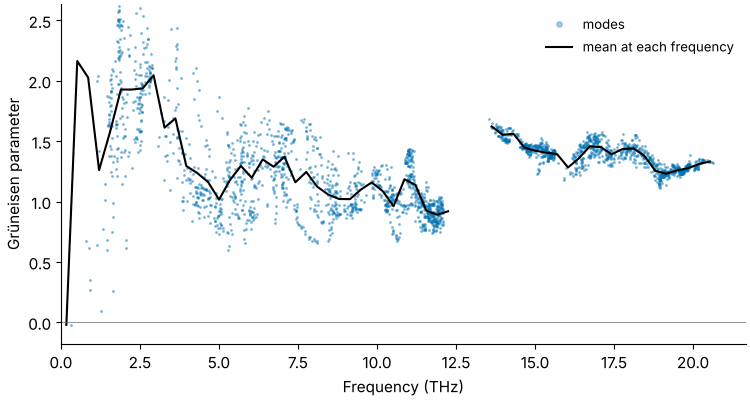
The volume Grüneisen parameters of 2,500 modes of S1 picked at random from the mesh, of which 8 lie outside the plot. A positive one softens as the crystal swells. Modes with a negative one hold 0.1% of the heat capacity at 300 K.

#### Expansion to first order

Warming at a fixed cell builds up a thermal pressure, positive in compression, whose slope with temperature is Σ c·γᵢ/V over the modes, where c is a mode's heat capacity. Letting the cell yield turns that into α = S·Σ c·γ/V. At 300 K, Cv = 2.2465 k per atom and V = 10.440 Å³ per atom, so Cv/V = 2.9710 MPa/K.

| Direction | γ, weighted by heat capacity | Thermal pressure's slope (MPa/K) | α (10⁻⁶/K) |
| --- | --- | --- | --- |
| xx | 1.347 | 4.002 | 6.14 |
| yy | 1.347 | 4.002 | 6.14 |
| zz | 1.251 | 3.717 | 9.36 |
| yz | 0.000 | 0.000 | 0.00 |
| xz | 0.000 | 0.000 | 0.00 |
| xy | 0.000 | 0.000 | 0.00 |

The first three add up to a volume coefficient of 21.6×10⁻⁶/K, and the shears are engineering strains. The tensor's principal values are 6.1, 6.1, 9.4×10⁻⁶/K. Zero-point motion alone swells the static cell by 0.74% in volume. The heat capacity at constant pressure adds T·V·α·C·α, which is 0.0190 k per atom at 300 K.

| T (K) | γ = αBV/Cv | α along a (10⁻⁶/K) | along b | along c | α volume | Volume over the static one (%) | Cp (J/(K mol of atoms)) |
| --- | --- | --- | --- | --- | --- | --- | --- |
| 30 | 1.800 | 0.44 | 0.44 | 1.10 | 1.98 | 0.742 | 1.231 |
| 40 | 1.741 | 0.71 | 0.71 | 1.61 | 3.03 | 0.744 | 1.954 |
| 50 | 1.676 | 0.95 | 0.95 | 2.13 | 4.03 | 0.748 | 2.698 |
| 75 | 1.541 | 1.48 | 1.48 | 3.48 | 6.44 | 0.761 | 4.689 |
| 100 | 1.451 | 2.01 | 2.01 | 4.77 | 8.78 | 0.780 | 6.796 |
| 125 | 1.395 | 2.60 | 2.60 | 5.85 | 11.06 | 0.805 | 8.905 |
| 150 | 1.360 | 3.24 | 3.24 | 6.73 | 13.20 | 0.835 | 10.910 |
| 200 | 1.324 | 4.44 | 4.44 | 7.99 | 16.87 | 0.911 | 14.349 |
| 250 | 1.308 | 5.41 | 5.41 | 8.81 | 19.64 | 1.002 | 16.944 |
| 300 | 1.299 | 6.14 | 6.14 | 9.36 | 21.65 | 1.106 | 18.837 |
| 350 | 1.294 | 6.68 | 6.68 | 9.74 | 23.10 | 1.218 | 20.219 |
| 400 | 1.291 | 7.08 | 7.08 | 10.01 | 24.16 | 1.336 | 21.244 |
| 450 | 1.289 | 7.37 | 7.37 | 10.21 | 24.96 | 1.459 | 22.021 |
| 500 | 1.288 | 7.60 | 7.60 | 10.36 | 25.56 | 1.585 | 22.623 |
| 600 | 1.286 | 7.92 | 7.92 | 10.56 | 26.39 | 1.845 | 23.486 |
| 700 | 1.285 | 8.12 | 8.12 | 10.69 | 26.92 | 2.112 | 24.070 |
| 800 | 1.284 | 8.25 | 8.25 | 10.77 | 27.28 | 2.383 | 24.495 |
| 900 | 1.284 | 8.35 | 8.35 | 10.83 | 27.53 | 2.657 | 24.821 |
| 1000 | 1.283 | 8.42 | 8.42 | 10.87 | 27.71 | 2.934 | 25.084 |

Under 30 K the mesh is too coarse for the few modes that count.

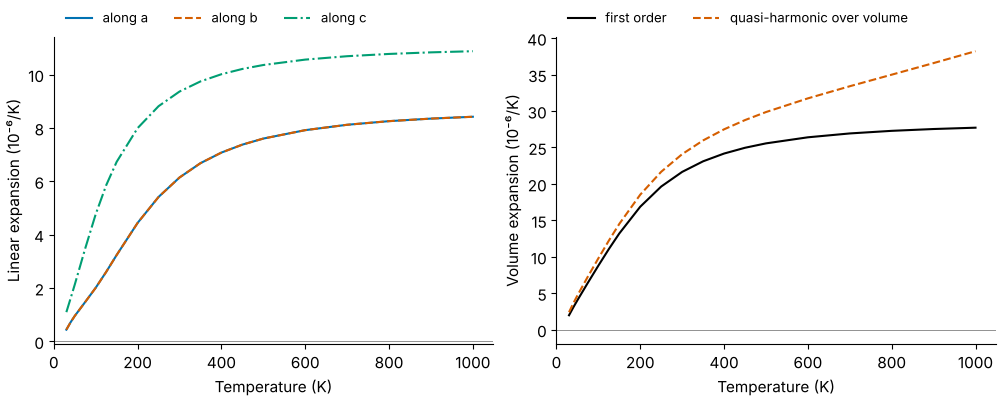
The coefficients of thermal expansion of S1, along the conventional cell's axes to first order (left) and of its volume (right). The quasi-harmonic curve ends where its least free energy leaves the volumes in the fit, or at 1,000 K.

#### The quasi-harmonic approximation over volume

At each of these volumes the cell's shape and the atoms were relaxed in the static potential, and the phonons were calculated again. Energies are in meV per atom, the static one being measured from the static minimum.

| Change (%) | Volume (Å³/atom) | Static energy | Static pressure (GPa) | Lowest mode (THz) | Mean (THz) | Phonons' free energy at 0 K | 300 K | 600 K | 900 K | In the fit |
| --- | --- | --- | --- | --- | --- | --- | --- | --- | --- | --- |
| −3.5 | 10.074 | 7.57 | 6.843 | 0.31 | 11.735 | 72.80 | 48.25 | −30.90 | −146.47 | yes |
| −2.0 | 10.231 | 2.41 | 3.763 | 0.32 | 11.518 | 71.45 | 46.34 | −34.03 | −150.97 | yes |
| −1.0 | 10.335 | 0.59 | 1.833 | 0.32 | 11.376 | 70.57 | 45.07 | −36.13 | −153.99 | yes |
| 0.0 | 10.440 | 0.00 | 0.000 | 0.32 | 11.237 | 69.71 | 43.78 | −38.27 | −157.06 | yes |
| 1.0 | 10.544 | 0.57 | −1.734 | 0.31 | 11.099 | 68.86 | 42.50 | −40.42 | −160.16 | yes |
| 2.0 | 10.648 | 2.24 | −3.368 | 0.31 | 10.964 | 68.01 | 41.19 | −42.64 | −163.36 | yes |
| 3.5 | 10.805 | 6.65 | −5.629 | 0.30 | 10.767 | 66.80 | 39.22 | −45.99 | −168.22 | yes |
| 5.0 | 10.962 | 13.16 | −7.651 | 0.29 | 10.581 | 65.64 | 37.25 | −49.40 | −173.17 | yes |
| 7.0 | 11.170 | 24.68 | −9.923 | 0.18 | 10.358 | 64.25 | 34.69 | −53.90 | −179.75 | yes |
| 9.5 | 11.431 | 42.52 | −11.688 | 0.14 | 10.171 | 63.09 | 31.60 | −59.63 | −188.19 | yes |

The static energy is fitted by a third-order Birch–Murnaghan curve, which gives the calculated pressures within 0.54 GPa, and the phonons' free energy by a parabola, which misses it at 300 K by at most 0.054 meV per atom. Their sum F is least at the equilibrium volume. There B = V·∂²F/∂V², α = (∂s/∂V)/B with s the entropy, and Cp = Cv + T·V·B·α².

| T (K) | Volume (Å³/atom) | B (GPa) | α volume (10⁻⁶/K) | The same to first order | Cp (J/(K mol of atoms)) |
| --- | --- | --- | --- | --- | --- |
| 0 | 10.5126 | 177.0 | 0.0 | 0.0 | 0.000 |
| 50 | 10.5136 | 176.3 | 4.7 | 4.0 | 2.746 |
| 75 | 10.5153 | 175.6 | 7.3 | 6.4 | 4.758 |
| 100 | 10.5174 | 174.8 | 9.8 | 8.8 | 6.888 |
| 125 | 10.5204 | 174.0 | 12.2 | 11.1 | 9.019 |
| 150 | 10.5238 | 173.1 | 14.5 | 13.2 | 11.041 |
| 200 | 10.5326 | 171.3 | 18.5 | 16.9 | 14.501 |
| 250 | 10.5432 | 169.4 | 21.7 | 19.6 | 17.103 |
| 300 | 10.5554 | 167.4 | 24.1 | 21.6 | 18.998 |
| 350 | 10.5686 | 165.4 | 26.0 | 23.1 | 20.382 |
| 400 | 10.5829 | 163.3 | 27.5 | 24.2 | 21.411 |
| 450 | 10.5978 | 161.3 | 28.8 | 25.0 | 22.194 |
| 500 | 10.6134 | 159.2 | 29.9 | 25.6 | 22.806 |
| 600 | 10.6460 | 155.0 | 31.7 | 26.4 | 23.699 |
| 700 | 10.6806 | 150.7 | 33.4 | 26.9 | 24.328 |
| 800 | 10.7172 | 146.3 | 35.0 | 27.3 | 24.811 |
| 900 | 10.7559 | 141.8 | 36.6 | 27.5 | 25.214 |
| 1000 | 10.7959 | 137.2 | 38.2 | 27.7 | 25.571 |

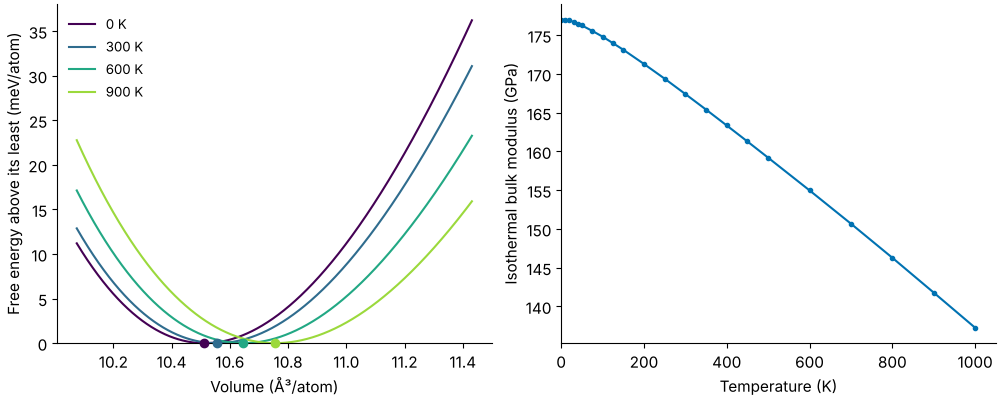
The fitted quasi-harmonic free energy of S1 against volume, each curve measured from its own lowest value, with a dot on each minimum that lies inside the range (left). The bulk modulus is the curvature at the minimum (right).

#### Error bars

The first-order calculation was repeated with a supercell of 1760 atoms, a mesh of 10×10×4 and strains of ±1.0%. Its lowest mode is 0.42 THz. At 300 K the two runs give the following.

| Run | α along a (10⁻⁶/K) | along b | along c | α volume | γ = αBV/Cv | Static B (GPa) | Cp (J/(K mol of atoms)) | Entropy (J/(K mol of atoms)) |
| --- | --- | --- | --- | --- | --- | --- | --- | --- |
| Main | 6.14 | 6.14 | 9.36 | 21.65 | 1.30 | 178.34 | 18.84 | 18.45 |
| Repeated | 6.23 | 6.23 | 9.25 | 21.71 | 1.30 | 178.28 | 18.84 | 18.45 |

The fit over volume was repeated without an outer volume.

| Fit | B (GPa) | α volume (10⁻⁶/K) |
| --- | --- | --- |
| All volumes | 167.40 | 24.08 |
| Without the smallest | 170.71 | 23.52 |
| Without the largest | 166.54 | 24.22 |

| Value | Source | Arithmetic | Change |
| --- | --- | --- | --- |
| Volume expansion, first order (10⁻⁶/K) | supercell, mesh and strain | 21.71 − 21.65 | 0.06 |
| Volume expansion, first order (10⁻⁶/K) | the two theories | 24.08 − 21.65 | 2.43 |
| Volume expansion, quasi-harmonic over volume (10⁻⁶/K) | the two theories | 21.65 − 24.08 | −2.43 |
| Volume expansion, quasi-harmonic over volume (10⁻⁶/K) | the fit's range | 23.52 − 24.08 | −0.56 |
| Grüneisen parameter, αBV/Cv | supercell, mesh and strain | 1.30 − 1.30 | 0.00 |
| Grüneisen parameter, αBV/Cv | the two theories | 2.43 × 0.0600, which is BV/Cv in 10⁶ K | 0.15 |
| Cp (J/(K mol of atoms)) | supercell, mesh and strain | 18.84 − 18.84 | 0.00 |
| Cp (J/(K mol of atoms)) | the expansion's bar | 2 × 2.43/21.65 × 0.16, which is Cp − Cv | 0.04 |
| Vibrational entropy (J/(K mol of atoms)) | supercell, mesh and strain | 18.45 − 18.45 | 0.00 |
| Static bulk modulus (GPa) | supercell, mesh and strain | 178.28 − 178.34 | −0.06 |
| Bulk modulus, quasi-harmonic over volume (GPa) | the fit's range | 170.71 − 167.40 | 3.31 |

A value's bar is the root of the sum of the squares of its changes, and at least one in the last place that is printed.

### The polymorph's values

| At 300 K | Value | Error bar | The bar covers |
| --- | --- | --- | --- |
| Volume expansion, first order (10⁻⁶/K) | 21.6 | ±2.4 | supercell, mesh and strain; the two theories |
| Volume expansion, quasi-harmonic over volume (10⁻⁶/K) | 24.1 | ±2.5 | the two theories; the fit's range |
| Grüneisen parameter, αBV/Cv | 1.30 | ±0.15 | supercell, mesh and strain; the two theories |
| Cp (J/(K mol of atoms)) | 18.84 | ±0.04 | supercell, mesh and strain; the expansion's bar |
| Vibrational entropy (J/(K mol of atoms)) | 18.45 | ±0.01 | supercell, mesh and strain |
| Static bulk modulus (GPa) | 178.3 | ±0.1 | supercell, mesh and strain |
| Bulk modulus, quasi-harmonic over volume (GPa) | 167.4 | ±3.3 | the fit's range |
| Cp (J/(g K)) | 0.405 | ±0.001 | supercell, mesh and strain; the expansion's bar |
| Debye temperature of the hot limit, from the mean square frequency (K) | 777 | not calculated | nothing |

The linear expansion of S1 at 300 K, to first order and in 10⁻⁶/K, is:

| Run | Along a | Along b | Along c | Least principal value | Middle | Greatest |
| --- | --- | --- | --- | --- | --- | --- |
| Main | 6.1 | 6.1 | 9.4 | 6.1 | 6.1 | 9.4 |
| Repeated with other settings | 6.2 | 6.2 | 9.3 | 6.2 | 6.2 | 9.3 |

As a test, six supercells were drawn from the harmonic phonons' own distribution of displacements, with zero-point motion. This is the rms force that the harmonic constants miss in them, as a share of the whole, at the first of 100, 300 and 600 K where it passes 40%. The test's supercell is smaller than the phonons', and has harmonic constants of its own. A large share need not shift an element's mean frequency much.

| T (K) | All atoms of S1 | O | Mn | Ni | Hg |
| --- | --- | --- | --- | --- | --- |
| 600 | 27% | 26% | 25% | 31% | 40% |

No bar covers anharmonicity beyond the quasi-harmonic level or the functional's error. The potential has no spins, so magnetic order, its heat capacity and its coupling to the lattice are left out. For Hg in S1 40% of the rms force isn't harmonic at 600 K, so that element's motion is rough from there. No separate long-range electric term is added to the phonons, so the splitting of longitudinal from transverse optical modes is missing at Γ and rough near it. Values above room temperature assume that the phase survives.

## Thermal conductivity of the lattice of polymorph S1

The phonons here are calculated in the learned interatomic potential that was used for the structure search.

Phonons carry heat in two ways. Each mode travels as a particle until it is scattered, which gives κ = Σ c·v·v·τ/V from its heat capacity c, group velocity v and lifetime τ. Where branches lie closer together than their widths, heat also passes between them like a wave. That second part, the coherence, comes from the terms of the Green–Kubo formula that join two different branches at one wave vector, each weighted by a Lorentzian of their difference in frequency with the sum of their widths. It is negligible in simple crystals, but its share grows with temperature, and it can dominate in large or soft cells. Both need the modes' widths, and so the cubic part of the energy.

### Polymorph S1

The structure (20 atoms in the primitive cell) is at rest in the potential, and its harmonic constants come from a supercell of 3420 atoms.

#### How anharmonic it is

Six supercells were drawn at each temperature from the harmonic phonons' own distribution of displacements, with zero-point motion and without modes under 0.3 THz. The measure is the rms of the force that the harmonic constants miss, over the rms of the whole force. The test's supercell is smaller than the phonons', and has harmonic constants of its own. Perturbation theory is taken here to be rough where that passes 0.4.

| T (K) | All atoms | O | Mn | Ni | Hg |
| --- | --- | --- | --- | --- | --- |
| 100 | 0.169 | 0.160 | 0.170 | 0.212 | 0.229 |
| 300 | 0.209 | 0.202 | 0.197 | 0.249 | 0.290 |
| 600 | 0.270 | 0.261 | 0.246 | 0.315 | 0.403 |

#### Third-order force constants

Each atom of the primitive cell was moved by ±0.03 Å along each axis, together with each atom within 5.05 Å of it, in a supercell of 140 atoms. That took 38,880 supercells. From the force F on a third atom, Φ = −[F(+,+) − F(+,−) − F(−,+) + F(−,−)]/(4h²), where h is the step. The constants were kept for the 28,784 ordered sets of three atoms, the first in the primitive cell, that all lie within that range of one another. They should not depend on the order of the three, and averaging over the orders changed them by 0.64%. They should also sum to zero over any one atom, since moving the whole crystal costs nothing. The cut-off breaks that rule slightly, and restoring it changed them by 1.47%.

#### Widths

A mode decays into two others, or merges with one, at a rate given by the golden rule, and its width is that rate over 2π. The sum runs over a mesh of 300 wave vectors, of which 52 are distinct, with tetrahedra for the conservation of energy. Natural isotopes add a width that doesn't depend on temperature. Widths here are full widths in THz, and a lifetime is τ = 1/(2π × width). These are the optical modes at Γ. The rule fails for a mode that is wider than its frequency, and overstates the isotopes' width in a flat branch. Modes within 0.005 THz, as those are that symmetry makes equal, share their mean width. No separate long-range electric term is added to the phonons, so the splitting of longitudinal from transverse optical modes is missing at Γ and rough near it.

| Mode | THz | Width at 100 K | 300 K | 600 K | From isotopes | Lifetime at 300 K (ps) |
| --- | --- | --- | --- | --- | --- | --- |
| 4 | 2.01 | 0.0096 | 0.0375 | 0.0780 | 0.0002 | 4.22 |
| 5 | 2.16 | 0.0058 | 0.0274 | 0.0592 | 0.0001 | 5.78 |
| 6 | 2.16 | 0.0058 | 0.0274 | 0.0592 | 0.0001 | 5.78 |
| 7 | 3.01 | 0.0063 | 0.0292 | 0.0644 | 0.0000 | 5.46 |
| 8 | 3.01 | 0.0063 | 0.0292 | 0.0644 | 0.0000 | 5.46 |
| 9 | 3.66 | 0.0897 | 0.2856 | 0.5790 | 0.0002 | 0.557 |
| 10 | 4.10 | 0.0228 | 0.0875 | 0.1840 | 0.0001 | 1.82 |
| 11 | 4.10 | 0.0228 | 0.0875 | 0.1840 | 0.0001 | 1.82 |
| 12 | 5.57 | 0.0206 | 0.0738 | 0.1542 | 0.0018 | 2.11 |
| 13 | 6.01 | 0.0298 | 0.1237 | 0.2625 | 0.0013 | 1.27 |
| 14 | 6.30 | 0.0220 | 0.1045 | 0.2286 | 0.0018 | 1.50 |
| 15 | 6.31 | 0.0180 | 0.0937 | 0.2079 | 0.0021 | 1.66 |
| 16 | 7.06 | 0.0175 | 0.0800 | 0.1743 | 0.0066 | 1.84 |
| 17 | 7.30 | 0.0205 | 0.1004 | 0.2241 | 0.0049 | 1.51 |
| 18 | 7.30 | 0.0206 | 0.1013 | 0.2248 | 0.0054 | 1.49 |
| 19 | 8.15 | 0.0033 | 0.0239 | 0.0568 | 0.0002 | 6.59 |
| 20 | 8.36 | 0.0139 | 0.0675 | 0.1499 | 0.0004 | 2.34 |
| 21 | 8.45 | 0.0538 | 0.2310 | 0.4964 | 0.0009 | 0.686 |
| 22 | 8.45 | 0.0538 | 0.2310 | 0.4964 | 0.0009 | 0.686 |
| 23 | 8.84 | 0.0388 | 0.1575 | 0.3382 | 0.0007 | 1.01 |
| 24 | 8.84 | 0.0388 | 0.1575 | 0.3382 | 0.0007 | 1.01 |
| 25 | 10.62 | 0.0379 | 0.1192 | 0.2489 | 0.0010 | 1.32 |
| 26 | 10.62 | 0.0379 | 0.1192 | 0.2489 | 0.0010 | 1.32 |
| 27 | 11.07 | 0.0524 | 0.1498 | 0.3058 | 0.0032 | 1.04 |
| 28 | 11.07 | 0.0524 | 0.1498 | 0.3058 | 0.0032 | 1.04 |
| 29 | 11.18 | 0.0748 | 0.2189 | 0.4492 | 0.0009 | 0.724 |
| 30 | 11.51 | 0.0428 | 0.1284 | 0.2652 | 0.0013 | 1.23 |
| 31 | 11.65 | 0.0432 | 0.1303 | 0.2696 | 0.0022 | 1.20 |
| 32 | 11.83 | 0.0395 | 0.1191 | 0.2438 | 0.0001 | 1.33 |
| 33 | 11.83 | 0.0395 | 0.1191 | 0.2438 | 0.0001 | 1.33 |
| 34 | 11.83 | 0.0395 | 0.1191 | 0.2438 | 0.0001 | 1.33 |
| 35 | 11.84 | 0.0569 | 0.1583 | 0.3212 | 0.0005 | 1.00 |
| 36 | 11.84 | 0.0569 | 0.1583 | 0.3212 | 0.0005 | 1.00 |
| 37 | 14.17 | 0.0785 | 0.2000 | 0.3991 | 0.0043 | 0.779 |
| 38 | 14.17 | 0.0785 | 0.2000 | 0.3991 | 0.0043 | 0.779 |
| 39 | 14.31 | 0.0783 | 0.1975 | 0.3933 | 0.0002 | 0.805 |
| 40 | 14.32 | 0.0907 | 0.2252 | 0.4473 | 0.0001 | 0.706 |
| 41 | 15.05 | 0.0619 | 0.1867 | 0.3798 | 0.0026 | 0.841 |
| 42 | 15.05 | 0.0594 | 0.1764 | 0.3585 | 0.0020 | 0.892 |
| 43 | 15.30 | 0.1452 | 0.3133 | 0.6025 | 0.0037 | 0.502 |
| 44 | 15.40 | 0.0598 | 0.1617 | 0.3238 | 0.0030 | 0.966 |
| 45 | 15.40 | 0.0598 | 0.1617 | 0.3238 | 0.0030 | 0.966 |
| 46 | 15.53 | 0.1122 | 0.2447 | 0.4715 | 0.0066 | 0.633 |
| 47 | 16.62 | 0.1205 | 0.2907 | 0.5684 | 0.0015 | 0.545 |
| 48 | 16.62 | 0.1205 | 0.2907 | 0.5684 | 0.0015 | 0.545 |
| 49 | 17.13 | 0.1422 | 0.3232 | 0.6256 | 0.0023 | 0.489 |
| 50 | 17.13 | 0.1422 | 0.3232 | 0.6256 | 0.0023 | 0.489 |
| 51 | 17.50 | 0.0977 | 0.2030 | 0.3845 | 0.0008 | 0.781 |
| 52 | 17.98 | 0.1424 | 0.2819 | 0.5292 | 0.0018 | 0.561 |
| 53 | 17.98 | 0.1424 | 0.2819 | 0.5292 | 0.0018 | 0.561 |
| 54 | 18.47 | 0.1622 | 0.3013 | 0.5570 | 0.0036 | 0.522 |
| 55 | 18.47 | 0.1622 | 0.3013 | 0.5570 | 0.0036 | 0.522 |
| 56 | 18.78 | 0.1285 | 0.2560 | 0.4778 | 0.0025 | 0.616 |
| 57 | 18.85 | 0.1313 | 0.2550 | 0.4738 | 0.0039 | 0.615 |
| 58 | 19.76 | 0.2081 | 0.3390 | 0.6061 | 0.0033 | 0.465 |
| 59 | 19.88 | 0.2099 | 0.3583 | 0.6471 | 0.0067 | 0.436 |
| 60 | 20.72 | 0.1826 | 0.3149 | 0.5682 | 0.0000 | 0.505 |

Over the whole mesh at 300 K, with the branches numbered by frequency and the means weighted by heat capacity:

| Branch | Mean THz | Heat capacity (kJ/(m³ K)) | Mean speed (km/s) | Mean width (THz) | Particle conductivity (mW/(m K)) |
| --- | --- | --- | --- | --- | --- |
| 1 | 1.49 | 65.6 | 0.798 | 0.0217 | 476.8 |
| 2 | 1.70 | 65.5 | 0.818 | 0.0261 | 1041.7 |
| 3 | 1.87 | 65.4 | 0.625 | 0.0317 | 747.7 |
| 4 | 2.23 | 65.4 | 0.822 | 0.0267 | 129.3 |
| 5 | 2.43 | 65.3 | 0.685 | 0.0213 | 163.0 |
| 6 | 2.70 | 65.1 | 0.804 | 0.0268 | 157.1 |
| 7 | 3.76 | 64.2 | 1.225 | 0.0938 | 66.3 |
| 8 | 4.02 | 63.9 | 1.283 | 0.0778 | 118.4 |
| 9 | 4.38 | 63.5 | 1.204 | 0.0919 | 109.0 |
| 10 | 4.80 | 63.0 | 1.008 | 0.0725 | 59.0 |
| 11 | 5.19 | 62.4 | 1.157 | 0.0784 | 91.8 |
| 12 | 5.57 | 61.9 | 0.966 | 0.0750 | 55.0 |
| 13 | 5.75 | 61.6 | 1.024 | 0.0836 | 57.4 |
| 14 | 6.03 | 61.2 | 0.872 | 0.0857 | 38.3 |
| 15 | 6.43 | 60.6 | 1.137 | 0.0774 | 66.4 |
| 16 | 6.81 | 60.0 | 0.568 | 0.0863 | 17.3 |
| 17 | 6.99 | 59.6 | 0.691 | 0.0905 | 27.2 |
| 18 | 7.15 | 59.4 | 0.663 | 0.0913 | 18.7 |
| 19 | 7.72 | 58.3 | 1.566 | 0.0714 | 146.4 |
| 20 | 7.97 | 57.8 | 1.235 | 0.1051 | 56.7 |
| 21 | 8.49 | 56.8 | 0.698 | 0.1764 | 14.2 |
| 22 | 8.68 | 56.5 | 0.641 | 0.1648 | 10.3 |
| 23 | 9.10 | 55.6 | 0.896 | 0.1351 | 22.5 |
| 24 | 9.29 | 55.2 | 1.030 | 0.1525 | 25.2 |
| 25 | 10.16 | 53.3 | 0.848 | 0.2153 | 13.6 |
| 26 | 10.31 | 53.0 | 0.879 | 0.2069 | 13.7 |
| 27 | 10.51 | 52.5 | 0.707 | 0.2060 | 13.2 |
| 28 | 10.66 | 52.2 | 0.693 | 0.1958 | 12.4 |
| 29 | 11.01 | 51.4 | 0.425 | 0.1811 | 3.3 |
| 30 | 11.13 | 51.1 | 0.420 | 0.1709 | 3.5 |
| 31 | 11.37 | 50.5 | 0.628 | 0.1420 | 10.5 |
| 32 | 11.52 | 50.2 | 0.604 | 0.1476 | 9.9 |
| 33 | 11.65 | 49.9 | 0.425 | 0.1565 | 3.8 |
| 34 | 11.78 | 49.6 | 0.368 | 0.1440 | 2.9 |
| 35 | 11.91 | 49.3 | 0.302 | 0.1538 | 1.8 |
| 36 | 12.03 | 49.0 | 0.400 | 0.1576 | 3.0 |
| 37 | 13.91 | 44.5 | 0.714 | 0.2309 | 6.1 |
| 38 | 14.04 | 44.2 | 0.720 | 0.2143 | 6.4 |
| 39 | 14.65 | 42.7 | 0.584 | 0.1967 | 4.5 |
| 40 | 14.83 | 42.2 | 0.582 | 0.1929 | 4.7 |
| 41 | 15.15 | 41.4 | 0.385 | 0.1855 | 2.0 |
| 42 | 15.31 | 41.0 | 0.409 | 0.1915 | 2.2 |
| 43 | 15.48 | 40.6 | 0.314 | 0.1833 | 1.6 |
| 44 | 15.56 | 40.4 | 0.315 | 0.2087 | 2.1 |
| 45 | 16.21 | 38.8 | 0.713 | 0.2431 | 9.3 |
| 46 | 16.46 | 38.2 | 0.760 | 0.2490 | 13.6 |
| 47 | 16.67 | 37.7 | 0.457 | 0.2577 | 2.0 |
| 48 | 16.84 | 37.3 | 0.595 | 0.2501 | 4.0 |
| 49 | 17.04 | 36.9 | 0.707 | 0.2686 | 4.7 |
| 50 | 17.34 | 36.1 | 0.877 | 0.2899 | 6.0 |
| 51 | 17.79 | 35.1 | 1.000 | 0.2701 | 8.4 |
| 52 | 18.11 | 34.3 | 0.770 | 0.2840 | 4.5 |
| 53 | 18.41 | 33.6 | 0.883 | 0.2993 | 5.4 |
| 54 | 18.72 | 32.9 | 0.773 | 0.3379 | 4.2 |
| 55 | 18.94 | 32.4 | 0.536 | 0.3048 | 3.1 |
| 56 | 19.12 | 32.0 | 0.568 | 0.2855 | 2.4 |
| 57 | 19.35 | 31.4 | 0.847 | 0.3056 | 5.1 |
| 58 | 19.64 | 30.8 | 0.460 | 0.3146 | 1.4 |
| 59 | 19.82 | 30.4 | 0.426 | 0.2764 | 1.3 |
| 60 | 20.22 | 29.5 | 0.551 | 0.3053 | 1.8 |

The heat capacity comes to 2.97 MJ/(m³ K), and the last column to 3.91 W/(m K). The mean mode moves at 0.76 km/s and has a width of 0.15 THz, against a mean spacing between branches of 20.70/60 = 0.35 THz. Weighted by the particle conductivity, the median speed is 2.58 km/s, the median lifetime 15 ps and the median mean free path 34 nm.

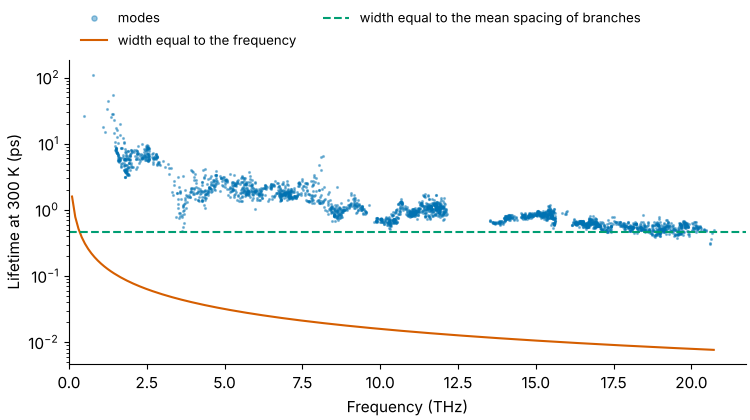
The lifetimes at 300 K of 2,500 modes of S1, picked at random from the mesh's distinct wave vectors. Modes below the dashed line overlap their neighbours, as do some above it where branches crowd. Below the solid line a mode would hardly oscillate, and none of those drawn lies there.

#### The conductivity

Conductivities are in W/(m K). x, y and z are the Cartesian axes in which the conventional cell's unit vectors are a = (−0.500, 0.866, 0.000), b = (1.000, 0.000, 0.000), c = (0.000, 0.000, −1.000).

| T (K) | xx | yy | zz | yz | xz | xy | Mean as particles | Mean between branches | Mean in total | Width ÷ frequency, capped at 100%, mean by heat capacity |
| --- | --- | --- | --- | --- | --- | --- | --- | --- | --- | --- |
| 50 | 44.801 | 44.801 | 15.358 | 0.000 | 0.000 | 0.000 | 34.974 | 0.013 | 34.987 | 0.1% |
| 100 | 18.210 | 18.210 | 6.055 | 0.000 | 0.000 | 0.000 | 14.098 | 0.060 | 14.158 | 0.4% |
| 150 | 11.323 | 11.323 | 3.681 | 0.000 | 0.000 | 0.000 | 8.643 | 0.132 | 8.775 | 0.7% |
| 200 | 8.225 | 8.225 | 2.684 | 0.000 | 0.000 | 0.000 | 6.167 | 0.210 | 6.378 | 0.9% |
| 300 | 5.461 | 5.461 | 1.835 | 0.000 | 0.000 | 0.000 | 3.914 | 0.338 | 4.252 | 1.5% |
| 400 | 4.219 | 4.219 | 1.464 | 0.000 | 0.000 | 0.000 | 2.877 | 0.424 | 3.301 | 2.0% |
| 500 | 3.516 | 3.516 | 1.255 | 0.000 | 0.000 | 0.000 | 2.279 | 0.483 | 2.762 | 2.5% |
| 600 | 3.061 | 3.061 | 1.122 | 0.000 | 0.000 | 0.000 | 1.889 | 0.525 | 2.415 | 3.0% |
| 750 | 2.617 | 2.617 | 0.992 | 0.000 | 0.000 | 0.000 | 1.505 | 0.571 | 2.076 | 3.8% |
| 900 | 2.326 | 2.326 | 0.910 | 0.000 | 0.000 | 0.000 | 1.251 | 0.603 | 1.854 | 4.6% |

At 300 K the principal values are 1.84, 5.46 and 5.46, and the terms between branches give 8% of the mean. From 300 to 600 K the mean goes as T to the power −0.82, where particles with a classical heat capacity would give −1. The value at 50 K hangs on few modes, and is the least sure.

With the heat capacity C, the mean conductivity gives the diffusivity κ/C, which sets how fast a change of temperature spreads, and the effusivity √(κC), which sets how much heat a surface takes up.

| T (K) | κ (W/(m K)) | C (MJ/(m³ K)) | Diffusivity (mm²/s) | Effusivity (W √s/(m² K)) |
| --- | --- | --- | --- | --- |
| 100 | 14.2 | 1.08 | 13.1 | 3910 |
| 300 | 4.25 | 2.97 | 1.43 | 3550 |
| 600 | 2.41 | 3.66 | 0.660 | 2970 |

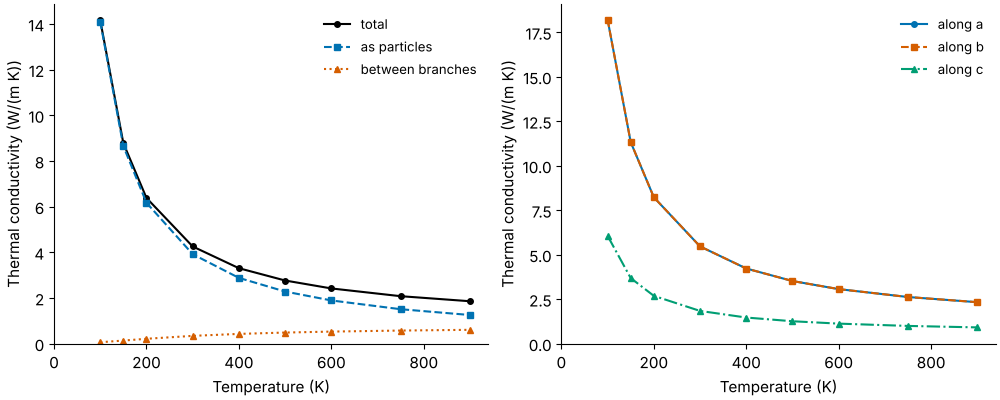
The lattice's thermal conductivity of S1, from the first run (on a mesh, with Lorentzian lines), as the mean over directions with its two parts (left), and in total along the conventional cell's axes (right).

#### Which phonons carry it

| Frequency (THz) | Particle conductivity at 300 K (mW/(m K)) |
| --- | --- |
| 0.00 to 1.04 | 642.4 |
| 1.04 to 2.07 | 1696.6 |
| 2.07 to 3.11 | 378.2 |
| 3.11 to 4.14 | 173.9 |
| 4.14 to 5.18 | 241.3 |
| 5.18 to 6.22 | 189.2 |
| 6.22 to 7.25 | 116.1 |
| 7.25 to 8.29 | 203.1 |
| 8.29 to 9.32 | 64.6 |
| 9.32 to 10.36 | 32.1 |
| 10.36 to 11.40 | 45.5 |
| 11.40 to 12.43 | 24.8 |
| 12.43 to 13.47 | 0.0 |
| 13.47 to 14.50 | 13.4 |
| 14.50 to 15.54 | 15.8 |
| 15.54 to 16.58 | 23.3 |
| 16.58 to 17.61 | 17.7 |
| 17.61 to 18.65 | 20.6 |
| 18.65 to 19.69 | 12.8 |
| 19.69 to 20.72 | 3.3 |

| Mean free path up to (nm) | Share of the particle conductivity |
| --- | --- |
| 0.48 | 1.2% |
| 0.96 | 3.9% |
| 1.9 | 9.2% |
| 3.9 | 20.4% |
| 7.7 | 32.7% |
| 15 | 39.7% |
| 31 | 48.7% |
| 62 | 60.8% |
| 124 | 70.5% |
| 247 | 70.5% |

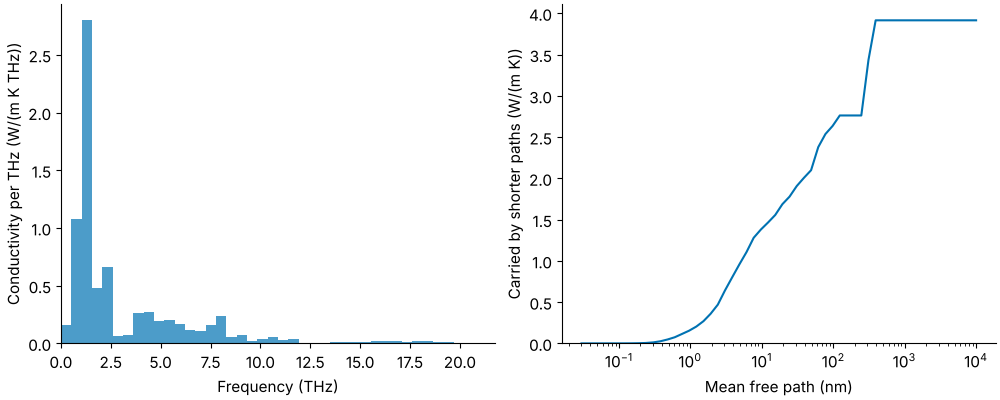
Which phonons of S1 carry the particle part of the conductivity at 300 K, by frequency (left) and accumulated over mean free path (right). Half of it comes from under 1.4 THz, and half from paths shorter than 34 nm.

Walls a distance L apart add a rate of about v/L to each mode. This is the mean conductivity with them, taking the terms between branches as unchanged, beside that of an isotopically pure crystal.

| T (K) | Large crystal | L = 10 nm | L = 30 nm | L = 100 nm | L = 1,000 nm | No isotopes |
| --- | --- | --- | --- | --- | --- | --- |
| 100 | 14.2 | 1.74 | 3.17 | 5.23 | 10.0 | 14.6 |
| 300 | 4.25 | 1.72 | 2.28 | 2.92 | 3.91 | 4.29 |
| 600 | 2.41 | 1.42 | 1.69 | 1.98 | 2.33 | 2.42 |

#### Convergence

At 300 K, as means over directions in W/(m K):

| Run | Wave vectors | Range of the constants (Å) | As particles | Between branches | Total |
| --- | --- | --- | --- | --- | --- |
| Main | 300 | 5.05 | 3.914 | 0.338 | 4.252 |
| Coarser mesh | 147 | 5.05 | 2.994 | 0.358 | 3.352 |
| Coarser mesh and shorter range | 147 | 4.16 | 2.968 | 0.359 | 3.327 |

The runs' differences give an error bar on the mean at 300 K. Where the finer mesh gives more, what a mesh misses is taken to go as its spacing.

| Source | Arithmetic | Change (W/(m K)) |
| --- | --- | --- |
| Mesh, carried on to an endless one | (4.252 − 3.352)/(∛(300/147) − 1) | 3.353 |
| Range of the constants | 3.327 − 3.352 | −0.025 |

The root of the sum of their squares is 3.353 W/(m K).

A finite mesh misses the longest sound waves, and relaxation times treat collisions that keep the crystal momentum as if they resisted the flow. Both tend to make the value too low, and leaving out four-phonon scattering and defects makes it too high.

### The polymorph's values

At 300 K the mean is 4 ± 3 W/(m K). That bar is the mean's alone, and covers the mesh and the range of the third-order constants, but those constants weren't tested against DFT for S1. It doesn't cover the harmonic supercell's size, four-phonon scattering, the shift of frequencies with temperature or defects, which may matter more.

At 300 K S1 conducts 5.46, 5.46 and 1.84 W/(m K) along its conventional axes a, b and c. Half of its particle part comes from mean free paths under 34 nm, and grains of 30 nm would bring the mean down to 2.28 W/(m K).

In S1 a coarser mesh changes the value at 300 K by −21%, so it isn't converged to better than that. In S1 a single mode and its images carry 17% of the particle part, which a finer mesh may change. The potential has no spins, so magnetic order, its heat capacity and its coupling to the lattice are left out. For Hg in S1 40% of the rms force isn't harmonic at 600 K, so that element's motion is rough from there. No separate long-range electric term is added to the phonons, so the splitting of longitudinal from transverse optical modes is missing at Γ and rough near it. The values are for a perfect crystal, and assume that the phase survives at each temperature.



## Powder patterns and thermal motion of polymorph S1

DFT here is VASP in r²SCAN+rVV10.

The phonons here are calculated in the learned interatomic potential that was used for the structure search.

A powder pattern is how a laboratory would recognise the phase. The lines' places follow from the cell by Bragg's law, λ = 2d sin θ, and their strengths from the structure factor F = Σ f·exp(−2π² g·U·g)·exp(2πi g·r), summed over the atoms. Here g is the reciprocal vector of length 1/d, r an atom's place, U its tensor of mean square displacements, and f its scattering strength. For X-rays f starts at the atomic number and falls with sin θ/λ, and for neutrons it's a fixed length, which doesn't grow with the atomic number. Both come from standard tables for neutral, natural atoms. The wavelength is set to λ = 1.5406 Å (copper Kα₁) throughout.

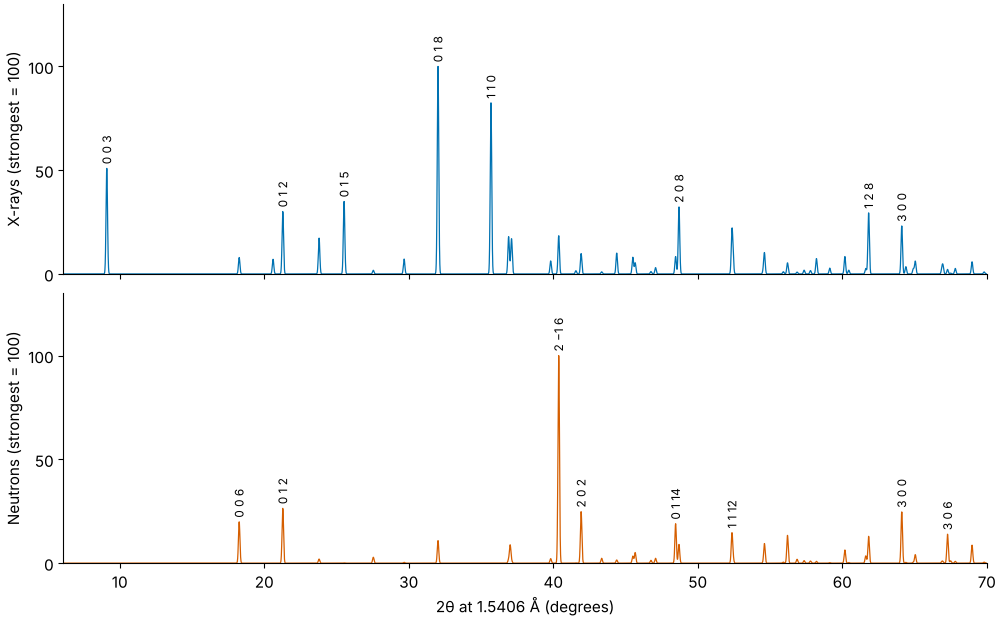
The calculated powder pattern of S1, for X-rays (top) and neutrons (bottom). Lines are given a full width of 0.12°, and some strong peaks are labelled, in the conventional cell of S1, by the reflection that adds the most at their top.

### Polymorph S1

DFT's static cell, in R-3, has a = 5.010, b = 5.010 and c = 29.005 Å, with α = 90.0°, β = 90.0° and γ = 120.0°. The thermal strain comes from the learned potential's phonons in twelve strained cells. To first order it is the elastic compliance times Σ E·γ/V, where E is a mode's energy with its zero-point part, γ its Grüneisen tensor and V the volume. At 300 K that gives 0.36%, 0.36% and 0.39% along a, b and c. The cell then has a = 5.027, b = 5.027 and c = 29.119 Å, with α = 90.0°, β = 90.0° and γ = 120.0°, which is 1.1% larger in volume. The fractional coordinates are left as DFT's.

#### Thermal motion

An atom of mass m has U = Σ E·e·e*/(m·ω²), averaged over the mesh's wave vectors and summed over the branches, where E is a mode's energy with its zero-point part and e the atom's part of its eigenvector. These come from the learned potential's harmonic phonons, on a mesh of 12×12×6. A finite mesh misses a little of the longest waves' motion. At 300 K the distinct sites have the following, in Å², with B = 8π²U for the mean.

| Element and Wyckoff letter | x | y | z | Least U | Middle | Greatest | Mean U | B |
| --- | --- | --- | --- | --- | --- | --- | --- | --- |
| O f | 0.6534 | 0.6374 | 0.2073 | 0.0042 | 0.0046 | 0.0070 | 0.0053 | 0.42 |
| O f | 0.5982 | 0.9899 | 0.2804 | 0.0046 | 0.0048 | 0.0092 | 0.0062 | 0.49 |
| Mn c | 0.3333 | 0.6667 | 0.2402 | 0.0034 | 0.0034 | 0.0042 | 0.0036 | 0.29 |
| Mn c | 0.6667 | 0.3333 | 0.2467 | 0.0034 | 0.0034 | 0.0042 | 0.0036 | 0.29 |
| Ni c | 0.0000 | 0.0000 | 0.1761 | 0.0043 | 0.0043 | 0.0048 | 0.0045 | 0.35 |
| Hg c | 0.0000 | 0.0000 | 0.3142 | 0.0069 | 0.0069 | 0.0093 | 0.0077 | 0.61 |

| T (K) | Mean U of O | Mean U of Mn | Mean U of Ni | Mean U of Hg |
| --- | --- | --- | --- | --- |
| 0 | 0.0028 | 0.0012 | 0.0015 | 0.0012 |
| 100 | 0.0033 | 0.0017 | 0.0020 | 0.0027 |
| 200 | 0.0044 | 0.0026 | 0.0032 | 0.0052 |
| 300 | 0.0057 | 0.0036 | 0.0045 | 0.0077 |
| 400 | 0.0072 | 0.0047 | 0.0059 | 0.0102 |
| 600 | 0.0103 | 0.0069 | 0.0087 | 0.0153 |
| 900 | 0.0152 | 0.0103 | 0.0129 | 0.0229 |

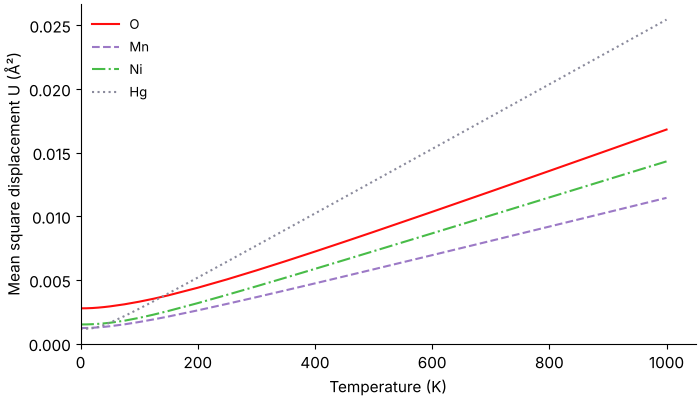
The harmonic mean square displacement along one direction in S1, averaged over directions and over each element's atoms. What remains at 0 K is zero-point motion.

#### The strongest X-ray line, worked through

For 0 1 8, d = 2.7925 Å, so 2θ = 32.02° and sin θ/λ = 0.1790 per Å. Each element's sum is over its atoms in the calculated cell of 20, and holds their phases and thermal factors.

| Element | f (electrons) | Sum, real part | Imaginary part |
| --- | --- | --- | --- |
| O | 5.98 | 0.706 | 0.000 |
| Mn | 19.73 | −2.382 | 0.000 |
| Ni | 22.89 | −1.661 | 0.000 |
| Hg | 69.79 | −1.951 | 0.000 |

Adding f times each sum gives |F| = 217.0 electrons. The line's strength is |F|² times the number of equivalent reflections, 6, times the Lorentz and polarisation factor (1 + cos²2θ)/(sin²θ·cos θ) = 23.5. Neutrons have the same form without the factor 1 + cos²2θ.

#### Lines

From 2θ = 3.1° to 70°, 61 distinct reflections reach 1% of the strongest for X-rays or for neutrons. Reflections that overlap are listed apart.

| h k l | d (Å) | 2θ (°) | Equivalents | X-ray F (electrons) | X-ray strength (strongest = 100) | Neutron F (fm) | Neutron strength (strongest = 100) |
| --- | --- | --- | --- | --- | --- | --- | --- |
| 0 0 3 | 9.7062 | 9.10 | 2 | 73.3 | 50.9 | 0.9 | 0.0 |
| 0 0 6 | 4.8531 | 18.27 | 2 | 58.6 | 7.9 | 39.5 | 20.0 |
| 1 0 1 | 4.3060 | 20.61 | 6 | 36.2 | 7.1 | 0.7 | 0.0 |
| 0 1 2 | 4.1714 | 21.28 | 6 | 77.3 | 30.1 | 30.5 | 26.5 |
| 1 0 4 | 3.7366 | 23.79 | 6 | 65.8 | 17.3 | 9.3 | 2.0 |
| 0 1 5 | 3.4871 | 25.52 | 6 | 100.7 | 34.9 | 2.5 | 0.1 |
| 0 0 9 | 3.2354 | 27.55 | 2 | 42.5 | 1.8 | 22.2 | 2.9 |
| 1 0 7 | 3.0077 | 29.68 | 6 | 53.6 | 7.2 | 5.2 | 0.4 |
| 0 1 8 | 2.7925 | 32.02 | 6 | 217.0 | 100.0 | 28.9 | 10.9 |
| 1 1 0 | 2.5137 | 35.69 | 6 | 221.7 | 82.4 | 1.4 | 0.0 |
| 2 −1 3 | 2.4334 | 36.91 | 6 | 76.1 | 9.0 | 9.5 | 0.9 |
| 1 1 3 | 2.4334 | 36.91 | 6 | 74.9 | 8.7 | 8.3 | 0.7 |
| 0 0 12 | 2.4266 | 37.02 | 2 | 58.7 | 1.8 | 50.7 | 8.5 |
| 1 0 10 | 2.4204 | 37.11 | 6 | 104.2 | 16.7 | 10.1 | 1.0 |
| 0 1 11 | 2.2619 | 39.82 | 6 | 68.9 | 6.3 | 15.8 | 2.2 |
| 2 −1 6 | 2.2321 | 40.38 | 6 | 117.4 | 17.6 | 108.3 | 100.0 |
| 0 2 1 | 2.1709 | 41.57 | 6 | 36.0 | 1.6 | 3.9 | 0.1 |
| 2 0 2 | 2.1530 | 41.93 | 6 | 91.4 | 9.8 | 55.9 | 24.9 |
| 0 2 4 | 2.0857 | 43.35 | 6 | 30.6 | 1.0 | 17.6 | 2.3 |
| 2 0 5 | 2.0391 | 44.39 | 6 | 98.6 | 10.0 | 14.5 | 1.5 |
| 1 0 13 | 1.9918 | 45.50 | 6 | 90.6 | 8.0 | 22.1 | 3.4 |
| 2 −1 9 | 1.9850 | 45.67 | 6 | 35.9 | 1.2 | 25.2 | 4.4 |
| 1 1 9 | 1.9850 | 45.67 | 6 | 65.2 | 4.1 | 10.3 | 0.7 |
| 0 0 15 | 1.9412 | 46.76 | 2 | 61.5 | 1.2 | 24.8 | 1.4 |
| 0 2 7 | 1.9288 | 47.08 | 6 | 58.0 | 3.0 | 18.9 | 2.3 |
| 0 1 14 | 1.8768 | 48.47 | 6 | 99.4 | 8.4 | 55.4 | 19.0 |
| 2 0 8 | 1.8683 | 48.70 | 6 | 196.4 | 32.3 | 38.3 | 9.0 |
| 2 −1 12 | 1.7458 | 52.36 | 6 | 104.2 | 7.7 | 15.8 | 1.4 |
| 1 1 12 | 1.7458 | 52.36 | 6 | 127.9 | 11.6 | 47.9 | 12.5 |
| 0 2 10 | 1.7436 | 52.44 | 6 | 100.1 | 7.1 | 20.9 | 2.4 |
| 2 0 11 | 1.6814 | 54.53 | 6 | 46.5 | 1.4 | 6.9 | 0.2 |
| 1 0 16 | 1.6791 | 54.61 | 6 | 123.8 | 9.9 | 42.9 | 9.4 |
| 3 −2 2 | 1.6352 | 56.21 | 6 | 76.3 | 3.5 | 49.0 | 11.7 |
| 1 2 2 | 1.6352 | 56.21 | 6 | 55.4 | 1.9 | 18.8 | 1.7 |
| 0 0 18 | 1.6177 | 56.87 | 2 | 67.4 | 0.9 | 34.1 | 1.9 |
| 2 1 4 | 1.6051 | 57.36 | 6 | 46.5 | 1.2 | 9.9 | 0.5 |
| 0 1 17 | 1.5940 | 57.80 | 6 | 53.7 | 1.6 | 14.8 | 1.0 |
| 3 −2 5 | 1.5836 | 58.21 | 6 | 75.2 | 3.2 | 5.2 | 0.1 |
| 1 2 5 | 1.5836 | 58.21 | 6 | 87.2 | 4.2 | 12.7 | 0.7 |
| 0 2 13 | 1.5611 | 59.13 | 6 | 72.1 | 2.8 | 7.4 | 0.2 |
| 2 −1 15 | 1.5364 | 60.18 | 6 | 93.0 | 4.5 | 31.4 | 4.3 |
| 1 1 15 | 1.5364 | 60.18 | 6 | 86.6 | 3.9 | 21.5 | 2.0 |
| 2 1 7 | 1.5302 | 60.45 | 6 | 44.3 | 1.0 | 8.1 | 0.3 |
| 2 0 14 | 1.5039 | 61.62 | 6 | 73.1 | 2.6 | 28.8 | 3.5 |
| 3 −2 8 | 1.4995 | 61.82 | 6 | 162.7 | 12.9 | 18.5 | 1.4 |
| 1 2 8 | 1.4995 | 61.82 | 6 | 184.1 | 16.5 | 52.3 | 11.5 |
| 3 0 0 | 1.4513 | 64.11 | 6 | 226.6 | 23.1 | 78.7 | 24.8 |
| 1 0 19 | 1.4456 | 64.40 | 6 | 88.6 | 3.5 | 9.6 | 0.4 |
| 3 0 3 | 1.4353 | 64.91 | 6 | 53.5 | 1.3 | 6.5 | 0.2 |
| 0 3 3 | 1.4353 | 64.91 | 6 | 52.3 | 1.2 | 8.4 | 0.3 |
| 3 −1 10 | 1.4327 | 65.05 | 6 | 70.5 | 2.2 | 11.1 | 0.5 |
| 2 1 10 | 1.4327 | 65.05 | 6 | 95.5 | 4.0 | 30.4 | 3.6 |
| 3 −2 11 | 1.3976 | 66.89 | 6 | 53.2 | 1.2 | 7.3 | 0.2 |
| 1 2 11 | 1.3976 | 66.89 | 6 | 56.0 | 1.3 | 12.2 | 0.6 |
| 0 2 16 | 1.3963 | 66.97 | 6 | 94.3 | 3.7 | 12.3 | 0.6 |
| 3 0 6 | 1.3905 | 67.28 | 6 | 52.8 | 1.1 | 44.7 | 7.5 |
| 0 3 6 | 1.3905 | 67.28 | 6 | 51.1 | 1.1 | 41.8 | 6.5 |
| 0 0 21 | 1.3866 | 67.49 | 2 | 53.2 | 0.4 | 30.0 | 1.1 |
| 0 1 20 | 1.3808 | 67.82 | 6 | 81.5 | 2.7 | 15.3 | 0.9 |
| 2 −1 18 | 1.3604 | 68.98 | 6 | 104.4 | 4.2 | 39.8 | 5.7 |
| 1 1 18 | 1.3604 | 68.98 | 6 | 65.4 | 1.6 | 28.6 | 3.0 |

### Limits

As a test, six supercells were drawn from the harmonic phonons' own distribution of displacements, with zero-point motion. This is the rms force that the harmonic constants miss in them, as a share of the whole, at the first of 100, 300 and 600 K where it passes 40%. The test's supercell is smaller than the phonons', and has harmonic constants of its own. A large share need not shift an element's mean frequency much.

| T (K) | All atoms of S1 | O | Mn | Ni | Hg |
| --- | --- | --- | --- | --- | --- |
| 600 | 27% | 26% | 25% | 31% | 40% |

Texture, absorption, anomalous scattering and diffuse scattering are left out. The neutron pattern is the nuclei's alone, with no magnetic lines. Neutrons are strongly absorbed by natural Hg, and that absorption is left out. For Hg in S1 40% of the rms force isn't harmonic at 600 K, so that element's motion is rough from there. No separate long-range electric term is added to the phonons, so the splitting of longitudinal from transverse optical modes is missing at Γ and rough near it. Fluorescence from Mn would raise the background at this wavelength (copper Kα₁).

## Local structure and the atoms' vibrations of polymorph S1

The phonons here are calculated in the learned interatomic potential that was used for the structure search.

Total scattering and X-ray absorption fine structure see distances between atoms, blurred by vibration. Neighbours tend to move together, so the blur is less than their separate motions would give. For two atoms joined by the unit vector d, the mean square relative displacement is σ² = d·U₁·d + d·U₂·d − 2⟨(d·u₁)(d·u₂)⟩, where U is an atom's own mean square displacement and the last term is summed over all the phonons with their phases.

### Polymorph S1

The phonons are the learned potential's, from a supercell of 3420 atoms and a mesh of 12×12×6 wave vectors. Distances are those of its static structure, with no thermal expansion.

#### Near contacts

Each row is a set of contacts that symmetry makes equal, in the first shell of its two elements. Two elements are listed if their shortest distance is within 1.25 times the larger of their nearest-neighbour distances. A shell ends at the widest gap in their distances that begins within 1.35 times the shortest. σ² is in Å². The last column is the share of the two atoms' separate motion at 300 K that their moving together removes.

| Pair | Length (Å) | In the primitive cell | σ² at 20 K | σ² at 100 K | σ² at 200 K | σ² at 300 K | σ² at 450 K | σ² at 600 K | Correlation |
| --- | --- | --- | --- | --- | --- | --- | --- | --- | --- |
| Mn–O | 1.862 | 6 | 0.0024 | 0.0025 | 0.0026 | 0.0030 | 0.0037 | 0.0045 | 65% |
| Mn–O | 1.901 | 6 | 0.0027 | 0.0027 | 0.0029 | 0.0033 | 0.0042 | 0.0052 | 61% |
| Mn–O | 1.924 | 6 | 0.0028 | 0.0028 | 0.0030 | 0.0035 | 0.0045 | 0.0056 | 56% |
| Mn–O | 1.925 | 6 | 0.0027 | 0.0027 | 0.0029 | 0.0034 | 0.0043 | 0.0053 | 59% |
| Ni–O | 1.997 | 6 | 0.0029 | 0.0030 | 0.0034 | 0.0041 | 0.0054 | 0.0069 | 53% |
| Ni–O | 2.148 | 6 | 0.0040 | 0.0043 | 0.0054 | 0.0069 | 0.0096 | 0.0124 | 33% |
| Hg–O | 2.198 | 6 | 0.0026 | 0.0029 | 0.0037 | 0.0047 | 0.0064 | 0.0082 | 63% |
| Hg–O | 2.545 | 6 | 0.0040 | 0.0054 | 0.0081 | 0.0113 | 0.0162 | 0.0213 | 26% |

Where a shell is narrow, a measurement sees its thermal σ² and the static variance of its lengths added together. By kind, and split at any gap of over 0.2 Å, these are:

| Pair | Contacts in the primitive cell | Mean length (Å) | Static variance (Å²) | Thermal σ² at 20 K (Å²) | At 300 K | Range of lengths (Å) | Range of σ² at 300 K |
| --- | --- | --- | --- | --- | --- | --- | --- |
| Mn–O | 24 | 1.903 | 0.0007 | 0.0026 | 0.0033 | 1.862 to 1.925 | 0.0030 to 0.0035 |
| Ni–O | 12 | 2.073 | 0.0057 | 0.0035 | 0.0055 | 1.997 to 2.148 | 0.0041 to 0.0069 |
| Hg–O from 2.20 Å | 6 | 2.198 | 0.0000 | 0.0026 | 0.0047 | 2.198 to 2.198 | 0.0047 to 0.0047 |
| Hg–O from 2.54 Å | 6 | 2.545 | 0.0000 | 0.0040 | 0.0113 | 2.545 to 2.545 | 0.0113 to 0.0113 |

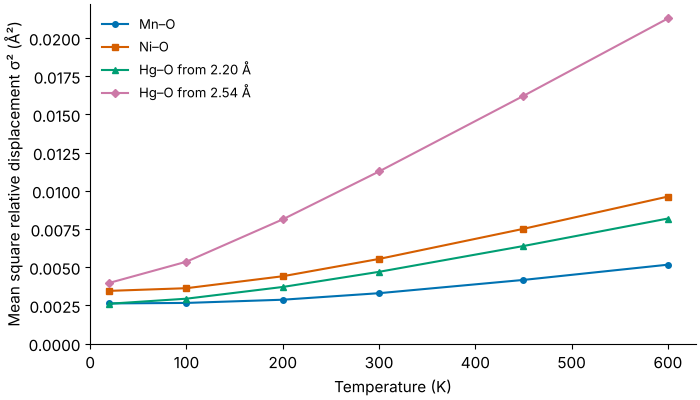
The mean σ² of each kind of near contact in S1. A stiff bond has a small value that rises slowly.

#### Pair distribution

Every pair within 13.5 Å adds a Gaussian of variance σ² at its distance. With ρᵢⱼ(r) the pairs of two elements per Å and per atom, each counted from both of its atoms, ρ the atoms per Å³ and w an element's weight, G(r) = Σ wᵢ·wⱼ·ρᵢⱼ(r)/(⟨w⟩²·r) − 4πr·ρ. Here ρ = 1/10.440. For X-rays w is taken as the atomic number, and for neutrons it is the natural element's scattering length in pymatgen's table. That length is negative for Mn, whose pairs with the other elements give negative peaks. At 300 K, in 1/Å²:

| r (Å) | X-rays | neutrons |
| --- | --- | --- |
| 1.20 | −1.44 | −1.44 |
| 1.30 | −1.56 | −1.56 |
| 1.40 | −1.69 | −1.69 |
| 1.50 | −1.81 | −1.81 |
| 1.60 | −1.93 | −1.93 |
| 1.70 | −2.03 | −2.08 |
| 1.80 | −1.09 | −4.05 |
| 1.90 | 1.79 | −7.54 |
| 2.00 | −0.13 | 0.75 |
| 2.10 | −0.74 | 3.04 |
| 2.20 | 0.33 | 4.55 |
| 2.30 | −1.76 | −0.38 |
| 2.40 | −2.12 | −0.16 |
| 2.50 | −1.34 | 1.94 |
| 2.60 | −0.90 | 1.29 |
| 2.70 | −1.99 | 1.29 |
| 2.80 | −2.09 | 2.36 |
| 2.90 | 0.82 | 5.18 |
| 3.00 | 1.49 | 3.70 |
| 3.10 | 3.72 | 2.29 |
| 3.20 | 2.40 | 0.43 |
| 3.30 | 0.35 | −0.94 |
| 3.40 | 3.32 | −3.31 |
| 3.50 | 5.96 | −5.40 |
| 3.60 | 3.32 | −4.88 |
| 3.70 | 0.15 | −3.24 |
| 3.80 | −1.09 | −1.68 |
| 3.90 | −2.30 | −1.92 |
| 4.00 | −2.57 | −1.81 |
| 4.10 | −1.84 | −2.12 |
| 4.20 | −0.51 | −3.10 |
| 4.30 | −0.66 | −2.14 |
| 4.40 | −0.71 | 1.45 |
| 4.50 | −0.83 | 3.37 |
| 4.60 | −1.56 | 1.17 |
| 4.70 | −2.43 | −1.25 |
| 4.80 | −2.49 | −1.71 |
| 4.90 | 0.73 | 2.13 |
| 5.00 | 5.18 | 8.57 |
| 5.10 | 2.17 | 6.83 |
| 5.20 | −0.94 | 3.75 |
| 5.30 | −0.27 | 4.14 |
| 5.40 | −0.94 | 3.00 |
| 5.50 | −2.75 | −0.46 |
| 5.60 | −2.71 | −4.85 |
| 5.70 | −1.42 | −5.06 |
| 5.80 | 1.03 | −1.35 |
| 5.90 | 4.00 | −0.57 |
| 6.00 | 5.48 | −2.26 |
| 6.10 | 4.90 | −3.04 |
| 6.20 | 2.52 | −1.45 |
| 6.30 | 2.18 | 2.02 |
| 6.40 | 1.79 | 3.20 |
| 6.50 | −0.56 | −1.24 |
| 6.60 | −2.73 | −3.79 |
| 6.70 | −4.11 | −1.83 |
| 6.80 | −3.73 | 0.73 |
| 6.90 | −2.67 | 0.72 |
| 7.00 | −1.82 | −0.23 |
| 7.10 | −2.68 | 0.40 |
| 7.20 | −3.40 | 2.23 |
| 7.30 | −2.56 | 2.94 |
| 7.40 | −2.10 | 2.47 |
| 7.50 | −1.59 | 2.53 |
| 7.60 | 0.87 | 4.49 |
| 7.70 | 3.43 | 5.75 |
| 7.80 | 4.51 | 1.60 |
| 7.90 | 5.24 | −4.39 |
| 8.00 | 1.86 | −4.97 |

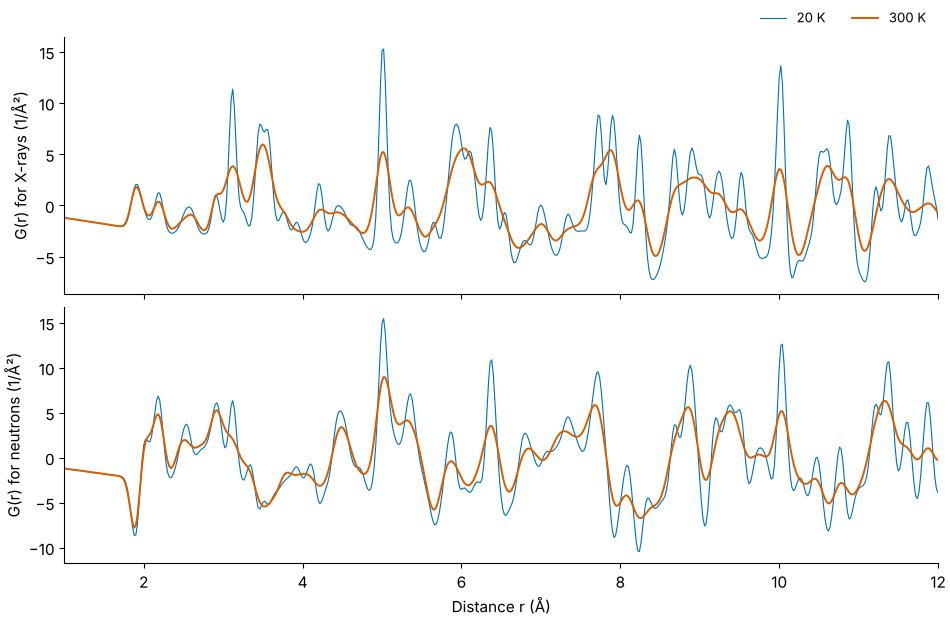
The reduced pair distribution function of S1 at 20 and 300 K, weighted for X-rays and for neutrons. The peaks' widths come from harmonic vibration alone, with no instrument's blur.

#### Kinetic energies and isotopes

An atom's kinetic energy K is half of its share of every mode's energy, and its mean force constant is its mass times its mean square angular frequency. K exceeds the classical 3kT/2 by an amount that, when hot, goes as the force constant over the mass, so among one element's sites the stiffest draws the heavy isotopes most. Modes too soft to count elsewhere are given their classical energy here. For a nominal isotope one unit heavier than the element's mean mass m, whether or not it has one, ln β = (K/kT − 3/2)/(m + 1), to first order in the mass. For the first site below at 300 K that is (54.326/25.852 − 1.5)/(16.00 + 1) = 35.38×10⁻³. Between two phases at equilibrium the difference of their 1000 ln β is the vibrational part of the fractionation, per thousand. In the heaviest elements the nucleus's size matters more.

| Element | Atoms | Nearest neighbour (Å) | K at 20 K (meV) | K at 300 K | K at 600 K | Force constant (N/m) | 1000 ln β at 300 K | At 600 K |
| --- | --- | --- | --- | --- | --- | --- | --- | --- |
| O | 6 | 1.924 | 42.837 | 54.326 | 85.917 | 218 | 35.38 | 9.51 |
| O | 6 | 1.862 | 43.180 | 54.854 | 86.252 | 227 | 36.58 | 9.89 |
| Mn | 2 | 1.901 | 30.373 | 47.561 | 82.193 | 412 | 6.07 | 1.60 |
| Mn | 2 | 1.862 | 31.601 | 48.338 | 82.631 | 452 | 6.61 | 1.75 |
| Ni | 2 | 1.997 | 20.396 | 42.703 | 79.571 | 189 | 2.54 | 0.65 |
| Hg | 2 | 2.198 | 8.239 | 39.592 | 77.972 | 133 | 0.16 | 0.04 |

### Limits

As a test, six supercells were drawn from the harmonic phonons' own distribution of displacements, with zero-point motion. This is the rms force that the harmonic constants miss in them, as a share of the whole, at the first of 100, 300 and 600 K where it passes 40%. The test's supercell is smaller than the phonons', and has harmonic constants of its own. A large share need not shift an element's mean frequency much.

| T (K) | All atoms of S1 | O | Mn | Ni | Hg |
| --- | --- | --- | --- | --- | --- |
| 600 | 27% | 26% | 25% | 31% | 40% |

The motion is harmonic, so the peaks are symmetric. These values have no error bar of their own. The potential has no spins, so magnetic order, its heat capacity and its coupling to the lattice are left out. For Hg in S1 40% of the rms force isn't harmonic at 600 K, so that element's motion is rough from there. No separate long-range electric term is added to the phonons, so the splitting of longitudinal from transverse optical modes is missing at Γ and rough near it. Neutrons are strongly absorbed by natural Hg, and that absorption is left out.

